# Simulated properties of KEr3Te3Br18Cl4, polymorph S620

The nominal charges in KEr3Te3Br18Cl4 are K +1, Er +3, Te +4, Br -1 and Cl -1. A structure search gave the polymorphs and their orderings their names. “The learned potential” is the interatomic potential of that search. Our DFT code, like VASP, is a plane-wave DFT code. r²SCAN+EpsX is a hybrid whose share of exact exchange is set by the crystal's calculated ε∞. These logs supplement a report on the compound, whose other calculations supply the inputs that aren't derived here.

S620, an ordered state, as relaxed in r²SCAN+rVV10 with no U, in fractional coordinates:
P1; a 6.883, b 15.404, c 19.352, α 89.2, β 81.9, γ 86.7
K 0.376 0.500 0.830
K 0.924 0.007 0.334
Er 0.796 0.123 0.840
Er 0.254 0.372 0.330
Er 0.592 0.592 0.581
Er 0.161 0.884 0.098
Er 0.701 0.965 0.007
Er 0.134 0.518 0.499
Te 0.319 0.209 0.742
Te 0.806 0.290 0.230
Te 0.957 0.704 0.746
Te 0.533 0.805 0.281
Te 0.383 0.992 0.480
Te 0.806 0.539 0.968
Br 0.680 0.141 0.214
Br 0.646 0.774 0.806
Br 0.215 0.757 0.341
Br 0.152 0.358 0.725
Br 0.512 0.044 0.779
Br 0.963 0.455 0.265
Br 0.929 0.961 0.876
Br 0.687 0.823 0.396
Br 0.123 0.705 0.858
Br 0.990 0.297 0.109
Br 0.517 0.206 0.623
Br 0.441 0.965 0.605
Br 0.693 0.093 0.466
Br 0.133 0.437 0.968
Br 0.788 0.558 0.098
Br 0.841 0.528 0.810
Br 0.393 0.990 0.321
Br 0.018 0.120 0.704
Br 0.479 0.379 0.195
Br 0.179 0.132 0.491
Br 0.633 0.399 0.972
Br 0.466 0.630 0.968
Br 0.059 0.905 0.497
Br 0.759 0.738 0.618
Br 0.381 0.751 0.151
Br 0.578 0.294 0.372
Br 0.395 0.880 0.966
Br 0.449 0.990 0.131
Br 0.122 0.212 0.290
Br 0.611 0.284 0.803
Br 0.713 0.658 0.268
Br 0.125 0.838 0.702
Br 0.572 0.131 0.969
Br 0.032 0.355 0.458
Br 0.291 0.675 0.521
Br 0.883 0.804 0.035
Cl 0.921 0.889 0.212
Cl 0.357 0.594 0.696
Cl 0.440 0.447 0.547
Cl 0.984 0.030 0.060
Cl 0.330 0.523 0.372
Cl 0.077 0.203 0.877
Cl 0.899 0.500 0.616
Cl 0.822 0.594 0.458
K has 6 or 7 Br/Cl at 2.98–3.62 Å; Er has 6 Br/Cl at 2.54–2.85 Å; Te has 3 to 6 Br at 2.47–2.96 Å (uncounted ones from 2.89, among them Cl).
By those neighbours, no two K share an anion; the Er polyhedra share edges with one another and form chains; no two Te share an anion. All the bonds between cations and anions together form sheets.

A calculation below may use another cell or other axes, or relax the structure again.

## Magnetism of KEr3Te3Br18Cl4, polymorph S620

These runs look for the magnetic ground state. They fix a Hubbard U, try several fillings of the open shells, and go on to compare spin orders where there are any to compare.

Starting structure, polymorph S620, as r²SCAN+rVV10 relaxed it
atoms  volume (Å³ an atom)
58     34.958

Our DFT code, linear response in r²SCAN+U, polymorph S620, in a first state, with U in = Er 4.0 eV, cell repeated 1×1×1
Crystal: 58 atoms, lattice volume = 2027.564 Å³
The response gave no U.

Our DFT code, linear response in r²SCAN+U, polymorph S620, in the lowest state of the search below, with U in = Er 4.0 eV, cell repeated 1×1×1
Crystal: 58 atoms, lattice volume = 2027.564 Å³
Er (atom 52 and its equivalents): n₀ = 10.9942, χ₀ = -0.0159 eV⁻¹, χ = -0.0159 eV⁻¹, U = 0.176 eV
Er (atom 53 and its equivalents): n₀ = 10.9947, χ₀ = -0.0162 eV⁻¹, χ = -0.0161 eV⁻¹, U = 0.269 eV
Er (atom 54 and its equivalents): n₀ = 10.9957, χ₀ = -0.0158 eV⁻¹, χ = -0.0157 eV⁻¹, U = 0.259 eV
Er (atom 55 and its equivalents): n₀ = 10.9945, χ₀ = -0.0162 eV⁻¹, χ = -0.0161 eV⁻¹, U = 0.231 eV
Er (atom 56 and its equivalents): n₀ = 10.9940, χ₀ = -0.0162 eV⁻¹, χ = -0.0161 eV⁻¹, U = 0.213 eV
Er (atom 57 and its equivalents): n₀ = 10.9944, χ₀ = -0.0149 eV⁻¹, χ = -0.0149 eV⁻¹, U = 0.283 eV

Mean energy of the shell's filled levels (eV), polymorph S620, and the U at which r²SCAN+U meets HSE06: U in + (HSE06 − at U in) / (at U in + 1 − at U in)
element  measured from                       HSE06   at U in  at U in + 1  U (eV)
Er       the mean of the filled Br p levels  -4.019  -4.077   -4.642       3.9

U by element, polymorph S620. The U used comes from the state before the last search, as the mean over that element's sites, and the last column is how far it moves when recalculated in that search's lowest state
element  U used (eV)  from                           change (eV)
Er       4.0          not calculated: a trial value  -0.1

Occupation-matrix control in r²SCAN+U, polymorph S620, Er with 11 electrons: 63 of 63 starts converged (its two orbital bases give 63 distinct high-spin fillings), and the lowest 10 are listed.

start                                                                        above lowest (eV an ion)  gap (eV)  moments (μB)
↑ x3 y3 z3 x(y2-z2) y(z2-x2) z(x2-y2) xyz, ↓ x3 y(z2-x2) z(x2-y2) xyz        0.0000                    2.34      Er |m| 2.99 to 3.00
↑ x3 y3 z3 x(y2-z2) y(z2-x2) z(x2-y2) xyz, ↓ y3 x(y2-z2) z(x2-y2) xyz        0.0000                    2.34      Er |m| 2.99 to 3.00
↑ z3 xz2 yz2 z(x2-y2) xyz x(x2-3y2) y(3x2-y2), ↓ z3 xz2 z(x2-y2) xyz         0.0003                    2.34      Er |m| 2.99 to 3.00
↑ z3 xz2 yz2 z(x2-y2) xyz x(x2-3y2) y(3x2-y2), ↓ z3 xz2 yz2 y(3x2-y2)        0.0005                    2.34      Er |m| 2.99 to 3.00
↑ z3 xz2 yz2 z(x2-y2) xyz x(x2-3y2) y(3x2-y2), ↓ z3 yz2 x(x2-3y2) y(3x2-y2)  0.0005                    2.34      Er |m| 2.99 to 3.00
↑ z3 xz2 yz2 z(x2-y2) xyz x(x2-3y2) y(3x2-y2), ↓ z3 xz2 yz2 x(x2-3y2)        0.0006                    2.34      Er |m| 2.99 to 3.00
↑ x3 y3 z3 x(y2-z2) y(z2-x2) z(x2-y2) xyz, ↓ x3 y3 z3 y(z2-x2)               0.0006                    2.34      Er |m| 2.99 to 3.00
↑ x3 y3 z3 x(y2-z2) y(z2-x2) z(x2-y2) xyz, ↓ x3 y3 z3 z(x2-y2)               0.0006                    2.34      Er |m| 2.99 to 3.00
↑ z3 xz2 yz2 z(x2-y2) xyz x(x2-3y2) y(3x2-y2), ↓ z3 yz2 z(x2-y2) xyz         0.0218                    2.34      Er |m| 3.00 to 3.00
↑ z3 xz2 yz2 z(x2-y2) xyz x(x2-3y2) y(3x2-y2), ↓ xz2 z(x2-y2) xyz y(3x2-y2)  0.0311                    2.34      Er |m| 3.00 to 3.00

The routes to the ground state at that U, polymorph S620. Each is named for its start, which the run is free to leave. The fillings tried have the nominal charge's count of electrons, or one within an electron of it. Where none of them beat the state that the search began with, an element's lowest filling is that state's
route                          E (eV)         gap (eV)  moments (μB)
lowest of all                  -226935.54961  2.342     Er +2.99,+3.00,-2.99,-2.99,+3.00,+2.99
each element's lowest filling  -226935.54892  2.342     Er +2.99,+3.00,+2.99,+2.99,+3.00,+2.99
Our code's search              -226935.54961  2.342     Er +2.99,+3.00,-2.99,-2.99,+3.00,+2.99
U-ramping                      not converged            none

Unlike fillings after relaxation of the cell and atoms in r²SCAN+U+D4, polymorph S620. The spin orders are calculated on filling 1
state      atoms  volume (Å³ an atom)  space group  E (eV)         gap (eV)  moments (μB)
filling 1  58     35.939               P1           -226940.39815  2.373     Er +2.99,+3.00,+2.99,+2.99,+3.00,+3.00
filling 2  58     35.929               P1           -226940.39528  2.371     Er +3.00,+3.00,+2.99,+2.99,+3.00,+3.00

The primitive cell to which the supercells and wavevectors below refer, and its spins, polymorph S620
a =   6.9420  -0.0052   0.0188  (Å; length 6.942)
b =   0.9265  15.5480   0.0012  (Å; length 15.576)
c =   2.7128   0.1297  19.3188  (Å; length 19.509)
element  fractional position   moment (μB)
Er       0.7953 0.1226 0.8393  +3.00
Er       0.2526 0.3740 0.3302  +3.00
Er       0.5946 0.5916 0.5822  +2.99
Er       0.1634 0.8859 0.0983  +2.99
Er       0.7019 0.9653 0.0071  +3.00
Er       0.1360 0.5188 0.4995  +3.00

Collinear spin orders in r²SCAN+U, polymorph S620, with the occupation matrices held (which in tests changed such energies by up to about a third): the lowest 14 of 38, each against parallel spins in its own supercell (rows of the matrix on the primitive cell)
supercell    spins         above parallel (meV a primitive cell)  gap (eV)
100/010/001  uuuudd        -0.734                                 2.35
100/010/001  uddudu        -0.731                                 2.35
100/020/001  uuududdddudu  -0.731                                 2.35
100/020/001  uddduuduuudd  -0.730                                 2.35
101/010/002  uuuuddduuudd  -0.721                                 2.31
100/010/001  uududu        -0.709                                 2.35
100/010/002  uddududuudud  -0.709                                 2.35
100/010/001  uuudud        -0.708                                 2.35
100/011/002  uddduuduuudd  -0.707                                 2.35
100/011/002  uuududdddudu  -0.707                                 2.35
100/010/001  uddduu        -0.706                                 2.35
100/010/001  uudduu        -0.683                                 2.35
100/010/001  ududud        -0.679                                 2.35
101/011/002  uududddduduu  -0.436                                 2.31

The order that is called the lowest from here on, polymorph S620
uuuudd in 100/010/001

Our DFT code, HSE06, polymorph S620, the lowest order, run in supercell 100/010/001
Crystal: 58 atoms, lattice volume = 2084.456 Å³
Magnetization: 6.0000 μB (280.0000 up, 274.0000 down)
Absolute magnetization: 18.1948 μB (∫|ρ↑−ρ↓|, with the PAW one-centre terms)
E sigma→0 (E₀):  -226477.547632 eV

Our DFT code, HSE06, polymorph S620, a rival (uddudu in 100/010/001), run in supercell 100/010/001
Crystal: 58 atoms, lattice volume = 2084.456 Å³
Magnetization: 0.0000 μB (277.0000 up, 277.0000 down)
Absolute magnetization: 18.1949 μB (∫|ρ↑−ρ↓|, with the PAW one-centre terms)
E sigma→0 (E₀):  -226477.547638 eV

That rival above the lowest order, polymorph S620. It is the closest among the orders that fit one supercell with the lowest, kept their moments before the hybrid and differ from it in the fitted pairs' alignments. The hybrid's difference is rounded to a hundredth of a meV
functional  meV a primitive cell
r²SCAN+U    0.003
HSE06       -0.010

The lowest order after its own relaxation in r²SCAN+U+D4, polymorph S620
state         atoms  volume (Å³ an atom)  space group  E (eV)         gap (eV)  moments (μB)
lowest order  58     35.939               P1           -226940.39891  2.373     Er +2.99,+3.00,+2.99,+2.99,-3.00,-3.00



Our DFT code, the run with spin–orbit coupling, polymorph S620. Fully relativistic potentials give this energy a zero of its own.
r²SCAN+U gives a shell that isn't half full too little orbital moment, in an f shell by several times, so its orbital and total moments here are unreliable
Magnetization: |M| = 11.8045 μB,  M = (+11.8045, +0.0003, -0.0002) μB
E sigma→0 (E₀):  -226608.016904 eV
--- Hubbard shell moments (per corrected site; Tr N in electrons; μ in μ_B) ---
  shell 0 (Er): Tr N=10.9943  μ_S=(+2.9067, +0.0000, -0.0001)  μ_L=(+0.9758, +0.0009, -0.0031)  μ=(+3.8825, +0.0009, -0.0032)
  shell 1 (Er): Tr N=10.9947  μ_S=(+2.9064, +0.0001, -0.0000)  μ_L=(+0.9739, +0.0025, -0.0001)  μ=(+3.8803, +0.0026, -0.0001)
  shell 2 (Er): Tr N=10.9957  μ_S=(+2.9052, +0.0000, +0.0000)  μ_L=(+0.9800, +0.0003, -0.0002)  μ=(+3.8853, +0.0003, -0.0002)
  shell 3 (Er): Tr N=10.9936  μ_S=(+2.9068, +0.0002, -0.0001)  μ_L=(+0.9761, +0.0032, -0.0026)  μ=(+3.8829, +0.0034, -0.0027)
  shell 4 (Er): Tr N=10.9938  μ_S=(+2.9071, +0.0001, -0.0001)  μ_L=(+0.9793, +0.0014, -0.0019)  μ=(+3.8864, +0.0014, -0.0020)
  (the other shells' lines are left out)

Our DFT code, high-frequency dielectric tensor by linear response in HSE06, polymorph S620, and the hybrid's share of exact exchange
  3.580   -0.015    0.068
 -0.015    3.273    0.001
  0.068    0.001    3.485
3 / trace = 3 / 10.338 = 0.29
Our DFT code warned that the k-mesh looks too coarse for this response.

On the structure relaxed in r2SCAN+EpsX+D4, polymorph S620 (58 atoms, P1, 35.618 Å³ an atom). The gaps are between the points of a coarse k-mesh, and so are upper limits
method and order                E (eV)         gap (eV)  net moment (μB)  moments (μB)
r2SCAN+EpsX+D4, lowest order    -226890.30492  4.128     6.0              Er +3.00,+3.00,+3.00,+3.00,-3.00,-3.00
r2SCAN+EpsX+D4, parallel spins  -226890.30442  4.128     18.0             Er +3.00,+3.00,+3.00,+3.00,+3.00,+3.00
HSE06+D4, lowest order          -226489.14402  3.075     6.0              Er +2.99,+2.99,+2.99,+2.99,-2.99,-2.99

The lowest order's own cell after that relaxation, and its moments over 0.3 μB, polymorph S620
a =   6.9377  -0.0014   0.0023  (Å; length 6.938)
b =   0.9344  15.4289   0.0002  (Å; length 15.457)
c =   2.6651   0.1317  19.3005  (Å; length 19.484)
element  fractional position   moment (μB)
Er       0.7920 0.1240 0.8387  +3.00
Er       0.2509 0.3728 0.3290  +3.00
Er       0.5940 0.5917 0.5832  +3.00
Er       0.1651 0.8857 0.0993  +3.00
Er       0.7018 0.9652 0.0068  -3.00
Er       0.1350 0.5178 0.4994  -3.00

### Limits

An order is the lowest only among the collinear ones that were tried, and on the one state of the open shells that they started from. Any temperature is for classical spins with fitted couplings. For an open f shell that isn't half filled, those leave out the shell's large anisotropy, and the temperature is no prediction.

## Charges and bonding of KEr3Te3Br18Cl4 in polymorph S620

It is one ordered structure, in space group P1.

Bader's analysis divides space at the surfaces across which the electron density has no gradient, so that each nucleus has a basin. The basins were found in the density of all electrons, rebuilt from the projector-augmented waves, with the weights of Yu and Trinkle in critic2. The smooth valence density was then added up in them, since a grid can't resolve the cusps at the nuclei.

The cell has 58 atoms, and these vectors in Å, which fix the axes x, y and z and all fractional coordinates: a₁ = (6.8826, -0.0080, 0.0181); a₂ = (0.9123, 15.3766, -0.0051); a₃ = (2.6879, 0.1195, 19.1641). The 4f electrons of Er are kept in the core, so their levels, moments and transitions are left out. The density is that of r²SCAN+rVV10 in VASP at 600 eV, on a 3×1×1 mesh of k-points, and is tabulated on a grid of 100×240×288 points.

```
       N       E                     dE             d eps       ncg     rms          rms(c)
DAV:   1    -0.960505855844E+03   -0.96051E+03   -0.90162E+00  1696   0.102E+01    0.384E+00
DAV:   2    -0.960489193195E+03    0.16663E-01   -0.76545E-01  2080   0.459E+00    0.716E+00
DAV:   3    -0.960503511946E+03   -0.14319E-01   -0.81841E-02  2112   0.103E+00    0.745E+00
DAV:   4    -0.960494581392E+03    0.89306E-02   -0.13023E-02  2032   0.538E-01    0.581E+00
DAV:   5    -0.960489152991E+03    0.54284E-02   -0.65549E-02  1720   0.591E-01    0.265E+00
DAV:   6    -0.960489708702E+03   -0.55571E-03   -0.20593E-02  1952   0.423E-01    0.246E+00
DAV:   7    -0.960488243205E+03    0.14655E-02   -0.21471E-03  2112   0.172E-01    0.216E+00
DAV:   8    -0.960487500047E+03    0.74316E-03   -0.36512E-03  1688   0.123E-01    0.128E+00
DAV:   9    -0.960487169661E+03    0.33039E-03   -0.11663E-02  1824   0.224E-01    0.579E-01
DAV:  10    -0.960487214874E+03   -0.45213E-04   -0.29076E-03  1872   0.147E-01    0.422E-01
DAV:  11    -0.960487225222E+03   -0.10348E-04   -0.21460E-04  1592   0.589E-02    0.372E-01
DAV:  12    -0.960487232668E+03   -0.74456E-05   -0.77876E-05  1072   0.315E-02
   1 F= -.96048723E+03 E0= -.96048723E+03  d E =-.969342E-29
```

This is critic2's table, with the atoms in order of atomic number. Volumes are in bohr³, each of 0.14818 Å³. The last column has the valence electrons in each basin, and the columns cp, ncp and mult, which label the sites, aren't used. Nor are Pop and Lap, the sums of the whole density and its Laplacian, which the cusps spoil.

```
* Integrated atomic properties
# Integrable properties 1 to 4
# Id   cp   ncp   Name  Z   mult     Volume            Pop             Lap          electrons
  1    1    1      Cl   17  --   2.27149762E+02  1.83566723E+01  2.73296637E-01  7.71278327E+00
  2    2    2      Cl   17  --   2.28542406E+02  1.72082869E+01  2.42848332E-01  7.71517426E+00
  3    3    3      Cl   17  --   2.43672489E+02  1.74844620E+01 -6.90296498E-01  7.69705154E+00
  4    4    4      Cl   17  --   2.37959607E+02  1.72788434E+01 -2.04107169E-02  7.69143369E+00
  5    5    5      Cl   17  --   2.32942112E+02  1.79017338E+01  2.15970565E-02  7.68392421E+00
  6    6    6      Cl   17  --   2.53554595E+02  1.71575949E+01  1.50101449E-01  7.63444547E+00
  7    7    7      Cl   17  --   2.39063467E+02  1.76355341E+01  3.51743579E-01  7.69770532E+00
  8    8    8      Cl   17  --   2.31927035E+02  1.76216780E+01  1.55349864E+00  7.69904072E+00
  9    9    9      K    19  --   1.46665229E+02  1.80773772E+01  3.01726095E-01  8.14466098E+00
  10   10   10     K    19  --   1.48705511E+02  1.79146115E+01 -5.00200592E-02  8.14340619E+00
  11   11   11     Br   35  --   2.71462151E+02  3.51180350E+01  7.27958469E-01  7.35391814E+00
  12   12   12     Br   35  --   2.65597064E+02  3.38995265E+01  5.86038943E-01  7.26683362E+00
  13   13   13     Br   35  --   2.55511000E+02  3.38070476E+01 -4.05380037E-02  7.26124552E+00
  14   14   14     Br   35  --   2.81927710E+02  3.57927989E+01  2.40478117E-02  7.35064278E+00
  15   15   15     Br   35  --   2.87215852E+02  3.40399548E+01 -2.68454895E-01  7.55899928E+00
  16   16   16     Br   35  --   2.88536601E+02  3.43391666E+01 -2.71752239E-02  7.55325656E+00
  17   17   17     Br   35  --   2.68649146E+02  3.45679744E+01  2.82323506E-01  7.64267818E+00
  18   18   18     Br   35  --   2.50567185E+02  3.40601202E+01 -2.00599478E-02  7.37442750E+00
  19   19   19     Br   35  --   2.49722761E+02  3.49699245E+01  2.83453611E-01  7.36265397E+00
  20   20   20     Br   35  --   3.21781724E+02  3.62004617E+01 -3.60131789E-01  7.30545312E+00
  21   21   21     Br   35  --   3.01068223E+02  3.37040819E+01  1.42263895E-02  7.28925361E+00
  22   22   22     Br   35  --   2.78329938E+02  3.42473719E+01 -7.95097207E-01  7.31806133E+00
  23   23   23     Br   35  --   2.61333211E+02  3.42590177E+01 -2.70859270E-01  7.48856060E+00
  24   24   24     Br   35  --   2.80135293E+02  3.53775919E+01 -4.34866689E-03  7.47172698E+00
  25   25   25     Br   35  --   3.03236843E+02  3.67749621E+01  1.81994257E+00  7.32044174E+00
  26   26   26     Br   35  --   2.56973440E+02  3.72664323E+01  4.52826310E-01  7.56453866E+00
  27   27   27     Br   35  --   2.50172580E+02  3.40304955E+01  9.66620229E-01  7.56109227E+00
  28   28   28     Br   35  --   2.83874024E+02  3.42705570E+01 -6.59382476E-02  7.45830841E+00
  29   29   29     Br   35  --   2.98104582E+02  6.54037116E+01 -1.99690091E+00  7.45400098E+00
  30   30   30     Br   35  --   2.69587556E+02  3.39473905E+01 -3.63545613E-01  7.28953642E+00
  31   31   31     Br   35  --   2.76248438E+02  3.57536613E+01  1.54886768E+00  7.29400403E+00
  32   32   32     Br   35  --   2.85900756E+02  3.40781731E+01 -4.79120291E-01  7.46341904E+00
  33   33   33     Br   35  --   2.80945832E+02  4.02402803E+01  9.00881250E-01  7.44591423E+00
  34   34   34     Br   35  --   2.74475503E+02  4.55945830E+01 -1.03496608E+00  7.57649117E+00
  35   35   35     Br   35  --   3.03621445E+02  3.44684962E+01  3.83195305E-01  7.55651936E+00
  36   36   36     Br   35  --   2.68936517E+02  3.49605152E+01  2.84181224E-01  7.55689662E+00
  37   37   37     Br   35  --   2.66088321E+02  3.44458690E+01 -5.40077347E-02  7.66082692E+00
  38   38   38     Br   35  --   2.66091760E+02  3.44631583E+01  9.19561678E-02  7.65525103E+00
  39   39   39     Br   35  --   2.68639500E+02  3.44298445E+01 -3.75050788E-02  7.51932650E+00
  40   40   40     Br   35  --   2.72950139E+02  3.45747365E+01  1.36504681E-01  7.51106482E+00
  41   41   41     Br   35  --   2.81536811E+02  3.45622347E+01 -2.19019088E-02  7.29126091E+00
  42   42   42     Br   35  --   2.84971404E+02  3.41177475E+01 -1.71735318E-01  7.28889042E+00
  43   43   43     Br   35  --   3.22264784E+02  3.47043455E+01  1.46249077E-01  7.64729170E+00
  44   44   44     Br   35  --   2.95574610E+02  3.62552683E+01  3.61234804E-02  7.64232451E+00
  45   45   45     Br   35  --   2.62900138E+02  5.22584984E+01 -3.02907616E+00  7.64532728E+00
  46   46   46     Br   35  --   2.76882051E+02  3.66715902E+01 -6.57229100E-02  7.65484687E+00
  47   47   47     Te   52  --   1.35057284E+02  5.11588531E+01  1.24469638E-01  4.55470626E+00
  48   48   48     Te   52  --   1.35191675E+02  4.84057768E+01  9.83877556E-02  4.58228016E+00
  49   49   49     Te   52  --   1.50038824E+02  5.06328197E+01  6.40928220E-01  4.57947172E+00
  50   50   50     Te   52  --   1.48191276E+02  5.04332203E+01  2.18836715E-02  4.57226100E+00
  51   51   51     Te   52  --   1.48214450E+02  5.00926145E+01 -3.61777053E-01  4.59224267E+00
  52   52   52     Te   52  --   1.55322521E+02  4.87308815E+01 -2.36734653E+00  4.58453961E+00
  53   53   53     Er   68  --   1.02642657E+02  6.18120220E+01  3.35611617E-02  7.03111543E+00
  54   54   54     Er   68  --   1.02212876E+02  6.30058636E+01  1.27139160E-01  7.03640580E+00
  55   55   55     Er   68  --   9.95842581E+01  6.37514572E+01 -9.79743955E-02  6.98373579E+00
  56   56   56     Er   68  --   1.02483538E+02  6.60301412E+01 -2.88383636E-01  7.00729584E+00
  57   57   57     Er   68  --   1.02431036E+02  6.56456646E+01  2.22793091E-01  7.02134731E+00
  58   58   58     Er   68  --   9.93207857E+01  6.15410853E+01  1.33922961E-01  6.97968664E+00
------------------------------------------------------------------------------------------------
  Sum                            1.36826883E+04  2.17553282E+03 -1.20481125E-11  4.15999999E+02
```

critic2 took 29.4 s, reading the grids included, with 16 threads (Intel(R) Xeon(R) Processor @ 2.80GHz).

The basins hold 416.000 of the cell's 416 valence electrons, and fill 2027.57 of its 2027.57 Å³. An atom's charge is the valence count that the calculation gives it, less the electrons N in its basin. Its radius is that of a sphere of the basin's volume.

| Site | Atoms | Fractional position | Valence | N | Charge (e) | Volume (Å³) | Radius (Å) |
| --- | --- | --- | --- | --- | --- | --- | --- |
| K1 | 1 | 0.376 0.500 0.830 | 9 | 8.145 | +0.855 | 21.73 | 1.73 |
| K2 | 1 | 0.924 0.007 0.334 | 9 | 8.143 | +0.857 | 22.04 | 1.74 |
| Er1 | 1 | 0.796 0.123 0.840 | 9 | 7.031 | +1.969 | 15.21 | 1.54 |
| Er2 | 1 | 0.254 0.372 0.330 | 9 | 7.036 | +1.964 | 15.15 | 1.53 |
| Er3 | 1 | 0.592 0.592 0.581 | 9 | 6.984 | +2.016 | 14.76 | 1.52 |
| Er4 | 1 | 0.161 0.884 0.098 | 9 | 7.007 | +1.993 | 15.19 | 1.54 |
| Er5 | 1 | 0.701 0.965 0.007 | 9 | 7.021 | +1.979 | 15.18 | 1.54 |
| Er6 | 1 | 0.134 0.518 0.499 | 9 | 6.980 | +2.020 | 14.72 | 1.52 |
| Te1 | 1 | 0.319 0.209 0.742 | 6 | 4.555 | +1.445 | 20.01 | 1.68 |
| Te2 | 1 | 0.806 0.290 0.230 | 6 | 4.582 | +1.418 | 20.03 | 1.68 |
| Te3 | 1 | 0.957 0.704 0.746 | 6 | 4.580 | +1.420 | 22.23 | 1.74 |
| Te4 | 1 | 0.533 0.805 0.281 | 6 | 4.572 | +1.428 | 21.96 | 1.74 |
| Te5 | 1 | 0.383 0.992 0.480 | 6 | 4.592 | +1.408 | 21.96 | 1.74 |
| Te6 | 1 | 0.806 0.539 0.968 | 6 | 4.585 | +1.415 | 23.02 | 1.76 |
| Br1 | 1 | 0.680 0.141 0.214 | 7 | 7.354 | -0.354 | 40.23 | 2.13 |
| Br2 | 1 | 0.646 0.774 0.806 | 7 | 7.267 | -0.267 | 39.36 | 2.11 |
| Br3 | 1 | 0.215 0.757 0.341 | 7 | 7.261 | -0.261 | 37.86 | 2.08 |
| Br4 | 1 | 0.152 0.358 0.725 | 7 | 7.351 | -0.351 | 41.78 | 2.15 |
| Br5 | 1 | 0.512 0.044 0.779 | 7 | 7.559 | -0.559 | 42.56 | 2.17 |
| Br6 | 1 | 0.963 0.455 0.265 | 7 | 7.553 | -0.553 | 42.76 | 2.17 |
| Br7 | 1 | 0.929 0.961 0.876 | 7 | 7.643 | -0.643 | 39.81 | 2.12 |
| Br8 | 1 | 0.687 0.823 0.396 | 7 | 7.374 | -0.374 | 37.13 | 2.07 |
| Br9 | 1 | 0.123 0.705 0.858 | 7 | 7.363 | -0.363 | 37.01 | 2.07 |
| Br10 | 1 | 0.990 0.297 0.109 | 7 | 7.306 | -0.306 | 47.68 | 2.25 |
| Br11 | 1 | 0.517 0.206 0.623 | 7 | 7.289 | -0.289 | 44.61 | 2.20 |
| Br12 | 1 | 0.441 0.965 0.605 | 7 | 7.318 | -0.318 | 41.24 | 2.14 |
| Br13 | 1 | 0.693 0.093 0.466 | 7 | 7.489 | -0.489 | 38.73 | 2.10 |
| Br14 | 1 | 0.133 0.437 0.968 | 7 | 7.472 | -0.472 | 41.51 | 2.15 |
| Br15 | 1 | 0.788 0.558 0.098 | 7 | 7.320 | -0.320 | 44.94 | 2.21 |
| Br16 | 1 | 0.841 0.528 0.810 | 7 | 7.564 | -0.564 | 38.08 | 2.09 |
| Br17 | 1 | 0.393 0.990 0.321 | 7 | 7.561 | -0.561 | 37.07 | 2.07 |
| Br18 | 1 | 0.018 0.120 0.704 | 7 | 7.458 | -0.458 | 42.07 | 2.16 |
| Br19 | 1 | 0.479 0.379 0.195 | 7 | 7.454 | -0.454 | 44.17 | 2.19 |
| Br20 | 1 | 0.179 0.132 0.491 | 7 | 7.290 | -0.290 | 39.95 | 2.12 |
| Br21 | 1 | 0.633 0.399 0.972 | 7 | 7.294 | -0.294 | 40.94 | 2.14 |
| Br22 | 1 | 0.466 0.630 0.968 | 7 | 7.463 | -0.463 | 42.37 | 2.16 |
| Br23 | 1 | 0.059 0.905 0.497 | 7 | 7.446 | -0.446 | 41.63 | 2.15 |
| Br24 | 1 | 0.759 0.738 0.618 | 7 | 7.577 | -0.577 | 40.67 | 2.13 |
| Br25 | 1 | 0.381 0.751 0.151 | 7 | 7.556 | -0.556 | 44.99 | 2.21 |
| Br26 | 1 | 0.578 0.294 0.372 | 7 | 7.557 | -0.557 | 39.85 | 2.12 |
| Br27 | 1 | 0.395 0.880 0.966 | 7 | 7.661 | -0.661 | 39.43 | 2.11 |
| Br28 | 1 | 0.449 0.990 0.131 | 7 | 7.655 | -0.655 | 39.43 | 2.11 |
| Br29 | 1 | 0.122 0.212 0.290 | 7 | 7.519 | -0.519 | 39.81 | 2.12 |
| Br30 | 1 | 0.611 0.284 0.803 | 7 | 7.511 | -0.511 | 40.45 | 2.13 |
| Br31 | 1 | 0.714 0.658 0.268 | 7 | 7.291 | -0.291 | 41.72 | 2.15 |
| Br32 | 1 | 0.125 0.838 0.702 | 7 | 7.289 | -0.289 | 42.23 | 2.16 |
| Br33 | 1 | 0.572 0.131 0.969 | 7 | 7.647 | -0.647 | 47.75 | 2.25 |
| Br34 | 1 | 0.032 0.355 0.458 | 7 | 7.642 | -0.642 | 43.80 | 2.19 |
| Br35 | 1 | 0.291 0.675 0.521 | 7 | 7.645 | -0.645 | 38.96 | 2.10 |
| Br36 | 1 | 0.883 0.804 0.035 | 7 | 7.655 | -0.655 | 41.03 | 2.14 |
| Cl1 | 1 | 0.921 0.889 0.212 | 7 | 7.713 | -0.713 | 33.66 | 2.00 |
| Cl2 | 1 | 0.357 0.594 0.696 | 7 | 7.715 | -0.715 | 33.87 | 2.01 |
| Cl3 | 1 | 0.440 0.447 0.547 | 7 | 7.697 | -0.697 | 36.11 | 2.05 |
| Cl4 | 1 | 0.984 0.030 0.060 | 7 | 7.691 | -0.691 | 35.26 | 2.03 |
| Cl5 | 1 | 0.330 0.523 0.372 | 7 | 7.684 | -0.684 | 34.52 | 2.02 |
| Cl6 | 1 | 0.077 0.203 0.877 | 7 | 7.634 | -0.634 | 37.57 | 2.08 |
| Cl7 | 1 | 0.899 0.500 0.616 | 7 | 7.698 | -0.698 | 35.43 | 2.04 |
| Cl8 | 1 | 0.822 0.594 0.458 | 7 | 7.699 | -0.699 | 34.37 | 2.02 |

For an error bar the charges were found again in r²SCAN with lighter settings: 500 eV, a 2×1×1 mesh, a grid of 90×192×240 points and no rVV10.

```
* Integrated atomic properties
# Integrable properties 1 to 4
# Id   cp   ncp   Name  Z   mult     Volume            Pop             Lap          electrons
  1    1    1      Cl   17  --   2.27541587E+02  1.76510448E+01 -6.81626452E-02  7.71328046E+00
  2    2    2      Cl   17  --   2.28806266E+02  2.28164305E+01 -3.35781766E-01  7.71564334E+00
  3    3    3      Cl   17  --   2.43555037E+02  1.73531383E+01  2.22271124E-01  7.69594093E+00
  4    4    4      Cl   17  --   2.37973055E+02  1.68839684E+01  4.46490897E-01  7.69019980E+00
  5    5    5      Cl   17  --   2.32390539E+02  1.72744415E+01  3.67759146E-02  7.68209349E+00
  6    6    6      Cl   17  --   2.53889087E+02  1.78794497E+01  1.83189595E-01  7.63374520E+00
  7    7    7      Cl   17  --   2.39295702E+02  2.14687168E+01 -9.11434539E-02  7.69669268E+00
  8    8    8      Cl   17  --   2.32292055E+02  2.38982487E+01  1.00269594E+00  7.69845891E+00
  9    9    9      K    19  --   1.46811731E+02  1.91249702E+01 -7.64127473E-02  8.14276215E+00
  10   10   10     K    19  --   1.48894734E+02  1.78472901E+01 -4.49596390E-02  8.14145772E+00
  11   11   11     Br   35  --   2.70309348E+02  3.40435580E+01 -5.35695182E-02  7.34918048E+00
  12   12   12     Br   35  --   2.65823752E+02  3.36446873E+01 -2.02294496E-01  7.26387343E+00
  13   13   13     Br   35  --   2.55815888E+02  3.37142419E+01  1.60177919E-01  7.25849082E+00
  14   14   14     Br   35  --   2.80905280E+02  3.42195249E+01  3.76695963E-03  7.34647826E+00
  15   15   15     Br   35  --   2.87217975E+02  3.47799037E+01  4.85484107E-01  7.55865900E+00
  16   16   16     Br   35  --   2.88501907E+02  3.39456857E+01  3.30892429E-02  7.55286855E+00
  17   17   17     Br   35  --   2.68197344E+02  3.40337452E+01 -1.55515139E-01  7.64196396E+00
  18   18   18     Br   35  --   2.50518213E+02  4.62092397E+01  7.24921970E-01  7.37310748E+00
  19   19   19     Br   35  --   2.49724811E+02  3.47862239E+01  4.29684569E-01  7.36035468E+00
  20   20   20     Br   35  --   3.21214093E+02  4.93180706E+01 -3.02608451E-01  7.30217690E+00
  21   21   21     Br   35  --   3.00533534E+02  3.36311945E+01  4.05863753E-01  7.28573141E+00
  22   22   22     Br   35  --   2.77664786E+02  3.48398963E+01 -4.66731503E-01  7.31399556E+00
  23   23   23     Br   35  --   2.61892690E+02  3.51247582E+01 -3.02220574E-03  7.48996178E+00
  24   24   24     Br   35  --   2.81070846E+02  3.72630280E+01 -7.25335246E-01  7.47344853E+00
  25   25   25     Br   35  --   3.01681942E+02  3.38472093E+01 -9.56341178E-01  7.31619144E+00
  26   26   26     Br   35  --   2.56781737E+02  3.39752013E+01  8.83202264E-01  7.56475790E+00
  27   27   27     Br   35  --   2.49909797E+02  3.44236675E+01  3.86903154E-01  7.56129915E+00
  28   28   28     Br   35  --   2.84650022E+02  3.46238782E+01  4.63892660E-01  7.45839205E+00
  29   29   29     Br   35  --   2.99363291E+02  3.52849631E+01  7.45742101E-03  7.45443625E+00
  30   30   30     Br   35  --   2.69354936E+02  3.44786624E+01  4.27898977E-02  7.28617888E+00
  31   31   31     Br   35  --   2.75919326E+02  3.46365644E+01  9.09210498E-01  7.29093938E+00
  32   32   32     Br   35  --   2.85649492E+02  3.89474732E+01  2.50981951E-01  7.46242855E+00
  33   33   33     Br   35  --   2.80838602E+02  3.40500166E+01  3.58806855E-01  7.44462213E+00
  34   34   34     Br   35  --   2.74353780E+02  3.40584313E+01 -1.45946152E+00  7.57632993E+00
  35   35   35     Br   35  --   3.03801309E+02  3.39908203E+01 -5.44797312E-01  7.55575713E+00
  36   36   36     Br   35  --   2.69296328E+02  3.40417480E+01 -1.41354911E-01  7.55678084E+00
  37   37   37     Br   35  --   2.66410506E+02  3.42348292E+01  2.72187793E-02  7.66128331E+00
  38   38   38     Br   35  --   2.66363232E+02  3.40720945E+01  1.33808746E-01  7.65518220E+00
  39   39   39     Br   35  --   2.68709253E+02  3.39979601E+01 -2.39896456E-01  7.51904469E+00
  40   40   40     Br   35  --   2.72883226E+02  3.43116382E+01  5.52676287E-02  7.51028176E+00
  41   41   41     Br   35  --   2.80556774E+02  3.39178330E+01 -7.50876189E-01  7.28748674E+00
  42   42   42     Br   35  --   2.84349614E+02  3.38173664E+01 -9.06342708E-02  7.28479251E+00
  43   43   43     Br   35  --   3.21814862E+02  3.40250506E+01 -3.20029493E-01  7.64642019E+00
  44   44   44     Br   35  --   2.95079024E+02  3.87739060E+01 -3.72510040E-01  7.64154743E+00
  45   45   45     Br   35  --   2.62771591E+02  3.43157852E+01  3.97146643E-01  7.64482094E+00
  46   46   46     Br   35  --   2.76751211E+02  3.40172222E+01  5.08069661E-01  7.65395149E+00
  47   47   47     Te   52  --   1.35499528E+02  5.07218079E+01 -1.19667690E-01  4.56295125E+00
  48   48   48     Te   52  --   1.35560016E+02  4.79747471E+01  3.85825776E-01  4.58989591E+00
  49   49   49     Te   52  --   1.50223901E+02  5.05706555E+01 -6.15149668E-01  4.58842281E+00
  50   50   50     Te   52  --   1.48367104E+02  4.79447454E+01 -1.53792166E-01  4.58032170E+00
  51   51   51     Te   52  --   1.48507617E+02  4.80168528E+01 -8.22171602E-01  4.60038810E+00
  52   52   52     Te   52  --   1.55490814E+02  4.70919959E+01 -2.76231261E-01  4.59222405E+00
  53   53   53     Er   68  --   1.02798791E+02  5.95755907E+01  1.19477287E-01  7.03266081E+00
  54   54   54     Er   68  --   1.02416800E+02  6.33464190E+01 -1.02218885E-01  7.03807372E+00
  55   55   55     Er   68  --   1.00146503E+02  5.97591236E+01 -1.82111743E-01  6.98643809E+00
  56   56   56     Er   68  --   1.03112515E+02  5.97055005E+01  1.55662252E-01  7.01005362E+00
  57   57   57     Er   68  --   1.02729142E+02  6.34478527E+01  3.08121549E-01  7.02307219E+00
  58   58   58     Er   68  --   9.97054393E+01  6.21322800E+01  1.44526182E-01  6.98200633E+00
------------------------------------------------------------------------------------------------
  Sum                            1.36826883E+04  2.12388135E+03 -3.83695853E-12  4.15999999E+02
```

critic2 took 22.7 s, reading the grids included, with 16 threads (AMD EPYC).

Then they were found with those settings in the hybrid HSE06.

```
       N       E                     dE             d eps       ncg     rms          rms(c)
DAV:   1    -0.234055402310E+03   -0.23406E+03   -0.59986E+00  1264   0.782E+00    0.261E+00
DAV:   2    -0.234146071262E+03   -0.90669E-01   -0.71252E-01  1864   0.422E+00    0.253E+00
DAV:   3    -0.234139079164E+03    0.69921E-02   -0.56880E-02  1912   0.949E-01    0.202E+00
DAV:   4    -0.234131746655E+03    0.73325E-02   -0.11660E-02  1360   0.482E-01    0.159E+00
DAV:   5    -0.234129310469E+03    0.24362E-02   -0.12408E-02  1032   0.337E-01    0.121E+00
DAV:   6    -0.234128389157E+03    0.92131E-03   -0.38635E-03   800   0.361E-01    0.914E-01
DAV:   7    -0.234127926688E+03    0.46247E-03   -0.22979E-03   608   0.314E-01    0.707E-01
DAV:   8    -0.234127814088E+03    0.11260E-03   -0.23942E-03   584   0.369E-01    0.525E-01
DAV:   9    -0.234127820031E+03   -0.59434E-05   -0.18498E-03   544   0.320E-01    0.413E-01
DAV:  10    -0.234127884300E+03   -0.64269E-04   -0.14600E-03   504   0.348E-01    0.300E-01
DAV:  11    -0.234127977352E+03   -0.93052E-04   -0.13631E-03   504   0.308E-01    0.243E-01
DAV:  12    -0.234128083495E+03   -0.10614E-03   -0.12241E-03   504   0.321E-01    0.174E-01
DAV:  13    -0.234128184913E+03   -0.10142E-03   -0.10807E-03   504   0.282E-01    0.145E-01
DAV:  14    -0.234128277711E+03   -0.92798E-04   -0.93416E-04   504   0.284E-01
   1 F= -.23412828E+03 E0= -.23412828E+03  d E =-.182093E-21
```

```
* Integrated atomic properties
# Integrable properties 1 to 4
# Id   cp   ncp   Name  Z   mult     Volume            Pop             Lap          electrons
  1    1    1      Cl   17  --   2.27518294E+02  1.76601960E+01 -1.21069431E-01  7.72151936E+00
  2    2    2      Cl   17  --   2.28816051E+02  2.28251474E+01 -2.59842768E-01  7.72343780E+00
  3    3    3      Cl   17  --   2.43326118E+02  1.73566185E+01  2.14477334E-01  7.69938981E+00
  4    4    4      Cl   17  --   2.37789980E+02  1.68878012E+01  4.40593387E-01  7.69395050E+00
  5    5    5      Cl   17  --   2.32221781E+02  1.72783960E+01  4.85490064E-02  7.68631171E+00
  6    6    6      Cl   17  --   2.54282552E+02  1.78930037E+01  1.69353955E-01  7.64736553E+00
  7    7    7      Cl   17  --   2.39284613E+02  2.14730378E+01 -1.34615882E-01  7.70067110E+00
  8    8    8      Cl   17  --   2.32222571E+02  2.39020013E+01  1.01555091E+00  7.70225781E+00
  9    9    9      K    19  --   1.46933214E+02  1.91262300E+01 -5.54060156E-02  8.14279252E+00
  10   10   10     K    19  --   1.49078423E+02  1.78484779E+01 -5.20396928E-02  8.14167386E+00
  11   11   11     Br   35  --   2.70066673E+02  3.40437266E+01 -4.52784993E-02  7.34929831E+00
  12   12   12     Br   35  --   2.65663886E+02  3.36424291E+01 -2.12303479E-01  7.26159276E+00
  13   13   13     Br   35  --   2.55647517E+02  3.37122708E+01  2.34445660E-01  7.25628814E+00
  14   14   14     Br   35  --   2.80787220E+02  3.42199705E+01 -1.00050780E-02  7.34692706E+00
  15   15   15     Br   35  --   2.87897307E+02  3.47950953E+01  4.65549567E-01  7.57428226E+00
  16   16   16     Br   35  --   2.89245741E+02  3.39610838E+01  3.62702418E-02  7.56856250E+00
  17   17   17     Br   35  --   2.68153005E+02  3.40368602E+01 -1.58182235E-01  7.64530200E+00
  18   18   18     Br   35  --   2.50834084E+02  4.62152559E+01  6.56033204E-01  7.37874651E+00
  19   19   19     Br   35  --   2.49760251E+02  3.47887260E+01  4.73623010E-01  7.36248098E+00
  20   20   20     Br   35  --   3.21254597E+02  4.93203644E+01 -3.29129623E-01  7.30510344E+00
  21   21   21     Br   35  --   3.00599017E+02  3.36319570E+01  4.16427036E-01  7.28738891E+00
  22   22   22     Br   35  --   2.77803791E+02  3.48447270E+01 -5.53863251E-01  7.31910488E+00
  23   23   23     Br   35  --   2.62171647E+02  3.51383482E+01 -1.01255504E-02  7.50314426E+00
  24   24   24     Br   35  --   2.81415555E+02  3.72766451E+01 -7.19712106E-01  7.48618837E+00
  25   25   25     Br   35  --   3.01603233E+02  3.38497203E+01 -1.02862281E+00  7.31903765E+00
  26   26   26     Br   35  --   2.57697561E+02  3.39992248E+01  7.38675190E-01  7.58744469E+00
  27   27   27     Br   35  --   2.50813048E+02  3.44479422E+01  6.58296514E-01  7.58439925E+00
  28   28   28     Br   35  --   2.85106323E+02  3.46318667E+01  4.60286144E-01  7.46711600E+00
  29   29   29     Br   35  --   2.99882276E+02  3.52926065E+01  4.75069770E-02  7.46270056E+00
  30   30   30     Br   35  --   2.68887316E+02  3.44743852E+01  1.21114117E-01  7.28234119E+00
  31   31   31     Br   35  --   2.75356105E+02  3.46318219E+01  8.63463415E-01  7.28604136E+00
  32   32   32     Br   35  --   2.86107907E+02  3.89608743E+01  2.16097801E-01  7.47512775E+00
  33   33   33     Br   35  --   2.81242181E+02  3.40618277E+01  3.59993613E-01  7.45628405E+00
  34   34   34     Br   35  --   2.74890753E+02  3.40733185E+01 -1.53195997E+00  7.59083338E+00
  35   35   35     Br   35  --   3.04818246E+02  3.40063483E+01 -5.45638597E-01  7.57098954E+00
  36   36   36     Br   35  --   2.69794474E+02  3.40552322E+01 -1.50680581E-01  7.57026534E+00
  37   37   37     Br   35  --   2.66371142E+02  3.42385316E+01  3.23003830E-02  7.66487179E+00
  38   38   38     Br   35  --   2.66434974E+02  3.40761244E+01  1.25800065E-01  7.65850291E+00
  39   39   39     Br   35  --   2.68973073E+02  3.40070415E+01 -2.61391028E-01  7.52796580E+00
  40   40   40     Br   35  --   2.73209947E+02  3.43211567E+01  5.44747742E-02  7.51964694E+00
  41   41   41     Br   35  --   2.80505347E+02  3.39201040E+01 -7.59846037E-01  7.28993411E+00
  42   42   42     Br   35  --   2.84452717E+02  3.38191828E+01 -6.95849043E-02  7.28688424E+00
  43   43   43     Br   35  --   3.22193356E+02  3.40285889E+01 -2.82941563E-01  7.65012556E+00
  44   44   44     Br   35  --   2.95362589E+02  3.87778949E+01 -3.93831199E-01  7.64572822E+00
  45   45   45     Br   35  --   2.62882612E+02  3.43189034E+01  3.88477594E-01  7.64750065E+00
  46   46   46     Br   35  --   2.76892759E+02  3.40207597E+01  5.48182044E-01  7.65732351E+00
  47   47   47     Te   52  --   1.34143102E+02  5.06757733E+01 -1.25467965E-01  4.51826369E+00
  48   48   48     Te   52  --   1.34206686E+02  4.79286170E+01  3.90828987E-01  4.54474738E+00
  49   49   49     Te   52  --   1.48963746E+02  5.05345922E+01 -6.03245825E-01  4.55347214E+00
  50   50   50     Te   52  --   1.47051510E+02  4.79069342E+01 -1.13673605E-01  4.54350992E+00
  51   51   51     Te   52  --   1.47046309E+02  4.79776779E+01 -9.82355478E-01  4.56228098E+00
  52   52   52     Te   52  --   1.54029316E+02  4.70540551E+01 -8.21910438E-02  4.55521015E+00
  53   53   53     Er   68  --   1.02821663E+02  5.95666605E+01  1.16681861E-01  7.02402093E+00
  54   54   54     Er   68  --   1.02442162E+02  6.33374787E+01 -9.00335243E-02  7.02933564E+00
  55   55   55     Er   68  --   1.00163071E+02  5.97499832E+01 -1.79697965E-01  6.97706798E+00
  56   56   56     Er   68  --   1.03093272E+02  5.96965142E+01  1.60085993E-01  7.00095915E+00
  57   57   57     Er   68  --   1.02753271E+02  6.34388491E+01  2.88572207E-01  7.01410612E+00
  58   58   58     Er   68  --   9.97223514E+01  6.21225897E+01  1.21024712E-01  6.97218008E+00
------------------------------------------------------------------------------------------------
  Sum                            1.36826883E+04  2.12388155E+03  1.18396959E-11  4.15999999E+02
```

The error bar is the root of the sum of the squares of the two changes in each element's mean. It covers the settings and the choice between these two functionals, and not the choice of how to divide space.

| Element | First run (e) | Lighter settings (e) | HSE06 (e) | ± |
| --- | --- | --- | --- | --- |
| K | +0.856 | +0.858 | +0.858 | 0.002 |
| Er | +1.990 | +1.988 | +1.997 | 0.009 |
| Te | +1.422 | +1.414 | +1.454 | 0.040 |
| Br | -0.463 | -0.461 | -0.468 | 0.007 |
| Cl | -0.691 | -0.691 | -0.697 | 0.006 |

Hirshfeld's rule divides space otherwise. It shares the density at each point among the atoms in proportion to their free, neutral densities, and usually gives smaller charges. Here it was applied to the smooth valence density of the first run.

```
* Integrated atomic properties
# Integrable properties 1 to 4
# Id   cp   ncp   Name  Z   mult     Volume            Pop             Lap          electrons
  1    1    1      Cl   17  --   1.74683665E+02  1.78979601E+01 -9.99566623E-01  7.24815662E+00
  2    2    2      Cl   17  --   1.74877203E+02  1.67494807E+01 -9.81829871E-01  7.25055948E+00
  3    3    3      Cl   17  --   1.92456358E+02  1.69818382E+01 -9.92752719E-01  7.18599400E+00
  4    4    4      Cl   17  --   1.90756121E+02  1.67783923E+01 -9.85912630E-01  7.18201448E+00
  5    5    5      Cl   17  --   1.84961783E+02  1.74032039E+01 -9.83382971E-01  7.17580197E+00
  6    6    6      Cl   17  --   2.06539482E+02  1.67373043E+01 -8.65640480E-01  7.20552772E+00
  7    7    7      Cl   17  --   1.84083632E+02  1.71253959E+01 -1.03091521E+00  7.17944425E+00
  8    8    8      Cl   17  --   1.84666498E+02  1.71249779E+01 -9.90992757E-01  7.19422831E+00
  9    9    9      K    19  --   2.76759133E+02  1.88155214E+01  1.78442630E+00  8.86153180E+00
  10   10   10     K    19  --   2.69329635E+02  1.86509723E+01  1.77573035E+00  8.85833525E+00
  11   11   11     Br   35  --   2.39436353E+02  3.48280230E+01 -5.29502855E-01  7.05873429E+00
  12   12   12     Br   35  --   2.49127374E+02  3.36572417E+01 -4.09950519E-01  7.01699859E+00
  13   13   13     Br   35  --   2.39297828E+02  3.35538398E+01 -4.29534404E-01  7.00069387E+00
  14   14   14     Br   35  --   2.48371308E+02  3.55073090E+01 -5.17467510E-01  7.06032079E+00
  15   15   15     Br   35  --   2.47697243E+02  3.36571129E+01 -6.98403436E-01  7.17437397E+00
  16   16   16     Br   35  --   2.46646050E+02  3.39552291E+01 -6.97620432E-01  7.16732860E+00
  17   17   17     Br   35  --   2.26911252E+02  3.40868544E+01 -8.22470333E-01  7.16168720E+00
  18   18   18     Br   35  --   2.24563090E+02  3.37630466E+01 -5.73732175E-01  7.07387470E+00
  19   19   19     Br   35  --   2.25227018E+02  3.46870440E+01 -5.30740957E-01  7.07551388E+00
  20   20   20     Br   35  --   2.99418601E+02  3.59687198E+01 -3.80827058E-01  7.06657144E+00
  21   21   21     Br   35  --   2.80781668E+02  3.34705045E+01 -3.77428475E-01  7.04832533E+00
  22   22   22     Br   35  --   2.59934356E+02  3.40116263E+01 -3.93320232E-01  7.07557079E+00
  23   23   23     Br   35  --   2.32828622E+02  3.39693128E+01 -5.43564781E-01  7.19773285E+00
  24   24   24     Br   35  --   2.49393199E+02  3.50896060E+01 -5.37794133E-01  7.18213540E+00
  25   25   25     Br   35  --   2.80574884E+02  3.65450415E+01 -3.75006870E-01  7.08345899E+00
  26   26   26     Br   35  --   2.15804988E+02  3.69108825E+01 -7.46458972E-01  7.21013576E+00
  27   27   27     Br   35  --   2.10868058E+02  3.36729819E+01 -7.51272165E-01  7.20476055E+00
  28   28   28     Br   35  --   2.55105111E+02  3.39074978E+01 -6.57679153E-01  7.09241984E+00
  29   29   29     Br   35  --   2.67113972E+02  6.50402658E+01 -6.77767827E-01  7.08754697E+00
  30   30   30     Br   35  --   2.50111421E+02  3.36960973E+01 -4.40169135E-01  7.03152262E+00
  31   31   31     Br   35  --   2.56298165E+02  3.54838751E+01 -4.79546926E-01  7.01826843E+00
  32   32   32     Br   35  --   2.51544324E+02  3.37913195E+01 -5.50068406E-01  7.17371589E+00
  33   33   33     Br   35  --   2.51958439E+02  3.99684319E+01 -5.07109007E-01  7.17044041E+00
  34   34   34     Br   35  --   2.36608121E+02  4.52153757E+01 -6.89457810E-01  7.19570328E+00
  35   35   35     Br   35  --   2.60141439E+02  3.40932506E+01 -6.84290182E-01  7.17975890E+00
  36   36   36     Br   35  --   2.32053756E+02  3.45697515E+01 -7.07228036E-01  7.16394657E+00
  37   37   37     Br   35  --   2.21918796E+02  3.39612232E+01 -8.51012353E-01  7.17692134E+00
  38   38   38     Br   35  --   2.18204105E+02  3.39726559E+01 -8.71645960E-01  7.16547390E+00
  39   39   39     Br   35  --   2.26615440E+02  3.40139700E+01 -8.01837926E-01  7.10253846E+00
  40   40   40     Br   35  --   2.28949223E+02  3.41618002E+01 -7.94176770E-01  7.09702385E+00
  41   41   41     Br   35  --   2.61185084E+02  3.43316573E+01 -3.74367435E-01  7.05368901E+00
  42   42   42     Br   35  --   2.65413568E+02  3.38922087E+01 -3.68781996E-01  7.05607842E+00
  43   43   43     Br   35  --   2.70024628E+02  3.42193165E+01 -8.36292666E-01  7.16263189E+00
  44   44   44     Br   35  --   2.46250440E+02  3.57711562E+01 -8.37543438E-01  7.15876125E+00
  45   45   45     Br   35  --   2.21610841E+02  5.17819005E+01 -8.21929596E-01  7.16920113E+00
  46   46   46     Br   35  --   2.29271429E+02  3.61873640E+01 -8.42610758E-01  7.17130174E+00
  47   47   47     Te   52  --   2.04117971E+02  5.21100549E+01  1.66509244E+00  5.53379426E+00
  48   48   48     Te   52  --   2.03184424E+02  4.93414188E+01  1.60945128E+00  5.54502917E+00
  49   49   49     Te   52  --   2.13296439E+02  5.15410173E+01  1.59001607E+00  5.51428152E+00
  50   50   50     Te   52  --   2.11597977E+02  5.13434002E+01  1.59555339E+00  5.50892740E+00
  51   51   51     Te   52  --   2.15430476E+02  5.10208222E+01  1.58074590E+00  5.54775132E+00
  52   52   52     Te   52  --   2.24546139E+02  4.96525449E+01  1.55401972E+00  5.53394729E+00
  53   53   53     Er   68  --   2.61131320E+02  6.33310394E+01  2.77167318E+00  8.55290619E+00
  54   54   54     Er   68  --   2.61802371E+02  6.45201623E+01  2.77712876E+00  8.55365165E+00
  55   55   55     Er   68  --   2.58649872E+02  6.52779780E+01  2.89816391E+00  8.52743460E+00
  56   56   56     Er   68  --   2.64138293E+02  6.75367012E+01  2.76099303E+00  8.52265771E+00
  57   57   57     Er   68  --   2.47819945E+02  6.71404329E+01  2.68785668E+00  8.51927955E+00
  58   58   58     Er   68  --   2.50599358E+02  6.30587058E+01  2.88875294E+00  8.51358354E+00
------------------------------------------------------------------------------------------------
  Sum                            1.36826883E+04  2.17553282E+03 -1.83144655E-09  4.15999999E+02
```

critic2 took 36.5 s, reading the grids included, with 16 threads (Intel(R) Xeon(R) Processor @ 2.80GHz).

| Element | Valence | Mean N | Hirshfeld charge (e) | Bader charge (e) |
| --- | --- | --- | --- | --- |
| K | 9 | 8.860 | +0.140 | +0.856 |
| Er | 9 | 8.532 | +0.468 | +1.990 |
| Te | 6 | 5.531 | +0.469 | +1.422 |
| Br | 7 | 7.119 | -0.119 | -0.463 |
| Cl | 7 | 7.203 | -0.203 | -0.691 |

The nominal charges are oxidation states that were assumed with the composition, and not calculated, so they need not be this structure's. Against them the mean Bader charges are K +0.86 for +1 (86%), Er +1.99 for +3 (66%), Te +1.42 for +4 (36%), Br -0.46 for -1 (46%) and Cl -0.69 for -1 (69%).

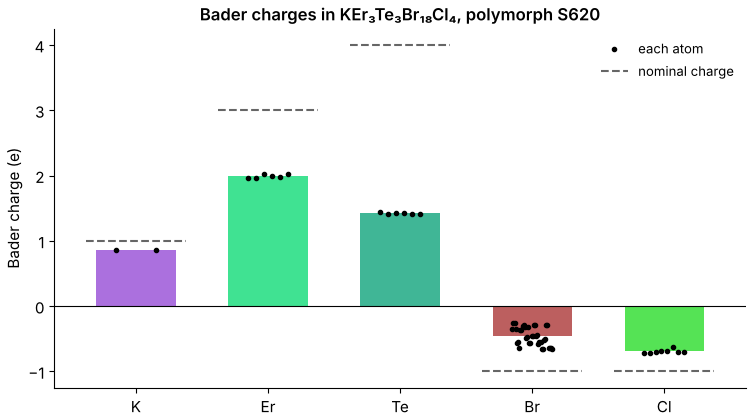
The Bader charge of each atom (dots) and each element's mean (bars), with the assumed nominal charges (dashed).

Neighbours are pairs with no third atom in the sphere that they span, and within 1.2 times either atom's nearest distance, with each distance scaled by the two covalent radii. A contact with under a fifth of the density of the densest one between the same elements is left out, as is one whose line dips twice. Along each pair's straight line the density of all electrons was interpolated, and its least value found. That lies close to the bond critical point of an unbent bond. It is low where closed shells touch, and higher where electrons are shared. Its place divides the distance into two radii.

| Pair | Distance (Å) | In the cell | Least density (e/Å³) | First radius (Å) | Second radius (Å) |
| --- | --- | --- | --- | --- | --- |
| Te4–Br3 | 2.474 | 1 | 0.634 | 1.19 | 1.29 |
| Te3–Br2 | 2.480 | 1 | 0.628 | 1.19 | 1.29 |
| Te1–Br11 | 2.503 | 1 | 0.603 | 1.20 | 1.30 |
| Te5–Br20 | 2.506 | 1 | 0.603 | 1.20 | 1.30 |
| Te6–Br21 | 2.508 | 1 | 0.601 | 1.20 | 1.30 |
| Te3–Br32 | 2.509 | 1 | 0.599 | 1.20 | 1.30 |
| Te2–Br10 | 2.518 | 1 | 0.587 | 1.21 | 1.31 |
| Te4–Br31 | 2.518 | 1 | 0.589 | 1.21 | 1.31 |
| Te6–Br15 | 2.521 | 1 | 0.582 | 1.21 | 1.31 |
| Te5–Br12 | 2.534 | 1 | 0.567 | 1.22 | 1.32 |
| Te2–Br1 | 2.537 | 1 | 0.568 | 1.22 | 1.32 |
| Te1–Br4 | 2.547 | 1 | 0.559 | 1.22 | 1.32 |
| Te3–Br9 | 2.579 | 1 | 0.533 | 1.24 | 1.34 |
| Te4–Br8 | 2.624 | 1 | 0.493 | 1.26 | 1.36 |
| Te5–Br23 | 2.643 | 1 | 0.468 | 1.27 | 1.37 |
| Te6–Br22 | 2.658 | 1 | 0.455 | 1.28 | 1.38 |
| Te6–Br14 | 2.665 | 1 | 0.451 | 1.28 | 1.39 |
| Te5–Br13 | 2.694 | 1 | 0.429 | 1.29 | 1.40 |
| Te2–Br19 | 2.733 | 1 | 0.404 | 1.34 | 1.39 |
| Te1–Br18 | 2.743 | 1 | 0.397 | 1.34 | 1.40 |
| Te1–Br30 | 2.788 | 1 | 0.364 | 1.37 | 1.42 |
| Te2–Br29 | 2.803 | 1 | 0.355 | 1.37 | 1.43 |
| Te1–Br5 | 2.929 | 1 | 0.283 | 1.44 | 1.49 |
| Te2–Br6 | 2.932 | 1 | 0.280 | 1.44 | 1.50 |
| Te2–Br26 | 2.958 | 1 | 0.267 | 1.45 | 1.51 |
| Te4–Br17 | 3.040 | 1 | 0.230 | 1.49 | 1.55 |
| Te6–Br16 | 3.048 | 1 | 0.227 | 1.49 | 1.55 |
| Te5–Br17 | 3.057 | 1 | 0.224 | 1.50 | 1.56 |
| Te3–Br16 | 3.063 | 1 | 0.219 | 1.50 | 1.56 |
| Er1–Cl6 | 2.539 | 1 | 0.423 | 1.24 | 1.29 |
| Er3–Cl2 | 2.552 | 1 | 0.404 | 1.25 | 1.30 |
| Er4–Cl1 | 2.557 | 1 | 0.399 | 1.25 | 1.30 |
| Er2–Cl5 | 2.567 | 1 | 0.394 | 1.26 | 1.31 |
| Er5–Cl4 | 2.593 | 1 | 0.375 | 1.27 | 1.32 |
| Er6–Cl8 | 2.599 | 1 | 0.370 | 1.27 | 1.33 |
| Er6–Cl3 | 2.604 | 1 | 0.364 | 1.28 | 1.33 |
| Er6–Cl7 | 2.620 | 1 | 0.350 | 1.28 | 1.34 |
| Er6–Cl5 | 2.632 | 1 | 0.339 | 1.29 | 1.34 |
| Er4–Cl4 | 2.633 | 1 | 0.342 | 1.29 | 1.34 |
| Er3–Cl7 | 2.637 | 1 | 0.337 | 1.27 | 1.37 |
| Er3–Cl3 | 2.644 | 1 | 0.333 | 1.30 | 1.35 |
| Er3–Cl8 | 2.670 | 1 | 0.314 | 1.28 | 1.39 |
| Er2–Br26 | 2.697 | 1 | 0.364 | 1.29 | 1.40 |
| Er3–Br24 | 2.724 | 1 | 0.343 | 1.28 | 1.44 |
| Er1–Br7 | 2.734 | 1 | 0.333 | 1.28 | 1.45 |
| Er1–Br33 | 2.747 | 1 | 0.326 | 1.29 | 1.46 |
| Er2–Br6 | 2.748 | 1 | 0.326 | 1.29 | 1.46 |
| Er2–Br34 | 2.751 | 1 | 0.323 | 1.29 | 1.46 |
| Er4–Br25 | 2.751 | 1 | 0.324 | 1.29 | 1.46 |
| Er5–Br27 | 2.752 | 1 | 0.323 | 1.29 | 1.46 |
| Er6–Br35 | 2.761 | 1 | 0.316 | 1.30 | 1.46 |
| Er3–Br35 | 2.765 | 1 | 0.312 | 1.30 | 1.47 |
| Er1–Br5 | 2.767 | 1 | 0.313 | 1.30 | 1.47 |
| Er4–Br36 | 2.768 | 1 | 0.311 | 1.30 | 1.47 |
| Er5–Br28 | 2.777 | 1 | 0.304 | 1.31 | 1.47 |
| Er5–Br7 | 2.778 | 1 | 0.304 | 1.31 | 1.47 |
| Er4–Br28 | 2.784 | 1 | 0.299 | 1.31 | 1.48 |
| Er5–Br33 | 2.790 | 1 | 0.297 | 1.31 | 1.48 |
| Er5–Br36 | 2.791 | 1 | 0.296 | 1.31 | 1.48 |
| Er6–Br34 | 2.794 | 1 | 0.293 | 1.31 | 1.48 |
| Er4–Br27 | 2.829 | 1 | 0.272 | 1.33 | 1.50 |
| Er2–Br29 | 2.835 | 1 | 0.267 | 1.33 | 1.50 |
| Er1–Br30 | 2.846 | 1 | 0.261 | 1.34 | 1.51 |
| Er2–Br19 | 2.849 | 1 | 0.262 | 1.34 | 1.51 |
| Er1–Br18 | 2.850 | 1 | 0.262 | 1.34 | 1.51 |
| K1–Cl2 | 2.981 | 1 | 0.110 | 1.40 | 1.58 |
| K2–Cl1 | 3.005 | 1 | 0.105 | 1.41 | 1.59 |
| K2–Br13 | 3.090 | 1 | 0.111 | 1.42 | 1.67 |
| K1–Br14 | 3.110 | 1 | 0.106 | 1.43 | 1.68 |
| K2–Br17 | 3.200 | 1 | 0.087 | 1.47 | 1.73 |
| K1–Br16 | 3.225 | 1 | 0.083 | 1.48 | 1.74 |
| K2–Br8 | 3.478 | 1 | 0.049 | 1.57 | 1.91 |
| K1–Br22 | 3.502 | 1 | 0.048 | 1.58 | 1.93 |
| K1–Br9 | 3.527 | 1 | 0.044 | 1.59 | 1.94 |
| K2–Br29 | 3.552 | 1 | 0.038 | 1.63 | 1.92 |
| K1–Br4 | 3.567 | 1 | 0.039 | 1.61 | 1.96 |
| K2–Br1 | 3.605 | 1 | 0.036 | 1.62 | 1.98 |
| K1–Br30 | 3.615 | 1 | 0.033 | 1.66 | 1.95 |
| K2–Br17 | 3.719 | 1 | 0.031 | 1.67 | 2.05 |
| K2–Br23 | 3.724 | 1 | 0.031 | 1.68 | 2.05 |
| K1–Br21 | 3.734 | 1 | 0.029 | 1.68 | 2.05 |
| K1–Br16 | 3.758 | 1 | 0.029 | 1.69 | 2.07 |

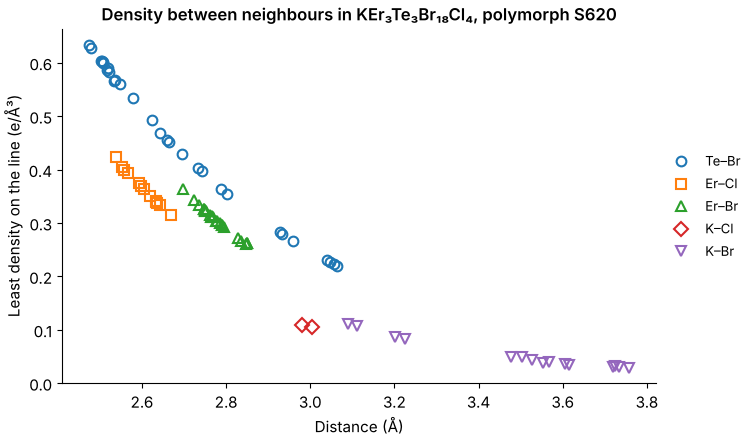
The least electron density on the straight line between each pair of neighbours, against their distance.

This is the density in e/Å³ along the densest contact of each pair of elements, against the share of the way from the first atom to the second.

| Share | Te–Br, 2.47 Å | Er–Cl, 2.54 Å | Er–Br, 2.70 Å | K–Cl, 2.98 Å | K–Br, 3.09 Å |
| --- | --- | --- | --- | --- | --- |
| 0.15 | 29.2 | 34.5 | 26.4 | 4.31 | 4.15 |
| 0.20 | 12.9 | 10.3 | 8.31 | 2.87 | 2.65 |
| 0.25 | 4.7 | 4.78 | 3.86 | 1.54 | 1.35 |
| 0.30 | 1.92 | 2.41 | 1.86 | 0.738 | 0.623 |
| 0.35 | 1.04 | 1.22 | 0.915 | 0.345 | 0.286 |
| 0.40 | 0.75 | 0.668 | 0.511 | 0.174 | 0.15 |
| 0.45 | 0.649 | 0.458 | 0.376 | 0.115 | 0.112 |
| 0.50 | 0.637 | 0.427 | 0.376 | 0.118 | 0.128 |
| 0.55 | 0.692 | 0.508 | 0.459 | 0.169 | 0.19 |
| 0.60 | 0.816 | 0.684 | 0.617 | 0.279 | 0.305 |
| 0.65 | 1.01 | 0.966 | 0.863 | 0.479 | 0.501 |
| 0.70 | 1.33 | 1.36 | 1.21 | 0.813 | 0.815 |
| 0.75 | 2.08 | 1.81 | 1.77 | 1.31 | 1.29 |
| 0.80 | 5.32 | 2.28 | 3.65 | 1.87 | 2.24 |
| 0.85 | 22 | 4.99 | 14.7 | 2.81 | 7.47 |

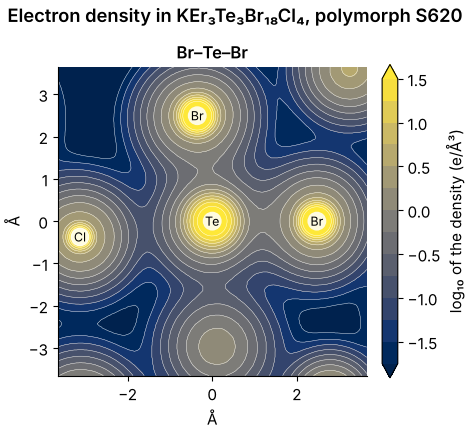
The density of all electrons in a plane through Br–Te–Br, with contours a quarter of a decade apart. Atoms within 0.35 Å of a plane are labelled.

The electron localisation function, ELF, is near 1 where electrons pair, 0.5 in a uniform gas, and near 0 between closed shells. It was found from the smooth valence orbitals on a grid of 42×96×120 points, so it is only qualitative near a nucleus, and means nothing inside the cores. These are its values along the same lines.

| Share | Te–Br | Er–Cl | Er–Br | K–Cl | K–Br |
| --- | --- | --- | --- | --- | --- |
| 0.25 | 0.77 | 0.28 | 0.32 | 0.86 | 0.86 |
| 0.30 | 0.78 | 0.33 | 0.36 | 0.79 | 0.75 |
| 0.35 | 0.78 | 0.30 | 0.30 | 0.53 | 0.40 |
| 0.40 | 0.77 | 0.23 | 0.24 | 0.14 | 0.09 |
| 0.45 | 0.75 | 0.23 | 0.25 | 0.04 | 0.05 |
| 0.50 | 0.75 | 0.36 | 0.43 | 0.07 | 0.15 |
| 0.55 | 0.75 | 0.60 | 0.68 | 0.34 | 0.54 |
| 0.60 | 0.76 | 0.79 | 0.82 | 0.71 | 0.80 |
| 0.65 | 0.76 | 0.85 | 0.86 | 0.84 | 0.87 |
| 0.70 | 0.74 | 0.87 | 0.87 | 0.88 | 0.90 |
| 0.75 | 0.69 | 0.85 | 0.85 | 0.89 | 0.90 |

| Pair | Mean ELF where the density is least |
| --- | --- |
| Te–Br | 0.59 |
| Er–Cl | 0.28 |
| Er–Br | 0.27 |
| K–Cl | 0.04 |
| K–Br | 0.02 |

Its maxima above 0.6 that lie over 0.45 Å from every nucleus mark bonding pairs, lone pairs, or the closed outer shell of an anion or a cation. One this close to a heavy atom can lie inside its core. In a void with almost no density the function is unreliable. Those over 0.5 Å beyond the nearest atom's covalent radius aren't listed. This is the highest beside each site.

| Nearest site | ELF | Fractional position | Distance (Å) | Next nearest | Its distance (Å) |
| --- | --- | --- | --- | --- | --- |
| Te6 | 0.96 | 0.881 0.583 0.950 | 0.92 | Br14 | 2.81 |
| Te3 | 0.96 | 0.000 0.667 0.717 | 0.84 | Cl2 | 2.62 |
| Te5 | 0.95 | 0.452 0.948 0.467 | 0.83 | Br12 | 2.68 |
| Te4 | 0.95 | 0.571 0.844 0.250 | 0.87 | Cl1 | 2.55 |
| Te1 | 0.94 | 0.286 0.198 0.775 | 0.67 | Cl6 | 2.26 |
| Te2 | 0.93 | 0.786 0.302 0.267 | 0.72 | Br26 | 2.32 |
| Br20 | 0.92 | 0.262 0.167 0.492 | 0.80 | Te5 | 2.78 |
| Br21 | 0.92 | 0.738 0.365 0.967 | 0.87 | Te6 | 2.75 |
| Br2 | 0.92 | 0.667 0.771 0.850 | 0.88 | Te3 | 2.78 |
| Br3 | 0.92 | 0.190 0.719 0.317 | 0.81 | Te4 | 2.77 |
| Br32 | 0.92 | 0.119 0.833 0.658 | 0.85 | Te3 | 2.78 |
| Br15 | 0.92 | 0.690 0.594 0.108 | 0.84 | Te6 | 2.84 |
| Br31 | 0.92 | 0.738 0.646 0.308 | 0.84 | Te4 | 2.84 |
| Br11 | 0.92 | 0.571 0.156 0.625 | 0.84 | Te1 | 2.76 |
| Br12 | 0.92 | 0.548 0.990 0.608 | 0.86 | Te5 | 2.88 |
| Br9 | 0.92 | 0.190 0.750 0.850 | 0.86 | Te3 | 2.86 |
| Br8 | 0.92 | 0.714 0.771 0.408 | 0.85 | Te4 | 2.95 |
| Br10 | 0.92 | 0.048 0.344 0.108 | 0.85 | Te2 | 2.83 |
| Br1 | 0.92 | 0.738 0.125 0.175 | 0.84 | Te2 | 2.86 |
| Br4 | 0.92 | 0.048 0.354 0.750 | 0.82 | Te1 | 2.82 |
| Br19 | 0.91 | 0.524 0.427 0.183 | 0.83 | Te2 | 3.00 |
| Br18 | 0.91 | 0.071 0.073 0.692 | 0.81 | Te1 | 3.03 |
| Br29 | 0.91 | 0.190 0.188 0.258 | 0.80 | Te2 | 3.11 |
| Br23 | 0.91 | 0.000 0.927 0.533 | 0.83 | Te5 | 2.92 |
| Br30 | 0.91 | 0.667 0.312 0.767 | 0.88 | Te1 | 3.05 |
| Br22 | 0.91 | 0.405 0.625 0.008 | 0.84 | Te6 | 3.00 |
| Br14 | 0.91 | 0.190 0.458 0.000 | 0.87 | Te6 | 3.00 |
| Br25 | 0.91 | 0.476 0.729 0.125 | 0.83 | Er4 | 3.22 |
| Br13 | 0.91 | 0.738 0.073 0.500 | 0.81 | Te5 | 2.89 |
| Br24 | 0.91 | 0.857 0.750 0.592 | 0.82 | Er3 | 3.15 |
| Br5 | 0.91 | 0.429 0.021 0.808 | 0.84 | Er1 | 3.19 |
| Br33 | 0.91 | 0.452 0.146 0.975 | 0.83 | Er1 | 3.28 |
| Br28 | 0.91 | 0.405 0.042 0.142 | 0.85 | Br1 | 3.01 |
| Br6 | 0.91 | 0.000 0.479 0.225 | 0.87 | Br15 | 3.22 |
| Br7 | 0.91 | 0.048 0.948 0.875 | 0.82 | Er5 | 3.24 |
| Br36 | 0.90 | 0.810 0.771 0.058 | 0.83 | Er5 | 3.22 |
| Br26 | 0.90 | 0.643 0.312 0.400 | 0.81 | Br34 | 3.16 |
| Br35 | 0.90 | 0.214 0.708 0.542 | 0.79 | Er6 | 3.16 |
| Br34 | 0.90 | 0.929 0.333 0.467 | 0.80 | Er2 | 3.29 |
| Br27 | 0.90 | 0.405 0.833 0.942 | 0.85 | Br2 | 3.02 |
| Br17 | 0.90 | 0.500 0.010 0.308 | 0.82 | Br1 | 2.91 |
| Br16 | 0.90 | 0.952 0.500 0.800 | 0.86 | Br4 | 2.82 |
| Cl4 | 0.90 | 0.976 0.073 0.083 | 0.80 | Er4 | 3.13 |
| Cl5 | 0.90 | 0.310 0.562 0.350 | 0.76 | Er2 | 3.01 |
| Cl3 | 0.90 | 0.500 0.406 0.533 | 0.77 | Er6 | 3.11 |
| Cl7 | 0.90 | 0.905 0.458 0.642 | 0.80 | Br4 | 2.87 |
| Cl8 | 0.90 | 0.833 0.635 0.433 | 0.79 | Er6 | 3.07 |
| Cl6 | 0.90 | 0.071 0.250 0.892 | 0.78 | Er1 | 3.07 |
| Cl2 | 0.89 | 0.333 0.552 0.717 | 0.77 | K1 | 2.38 |
| Cl1 | 0.89 | 0.881 0.938 0.225 | 0.82 | K2 | 2.44 |
| K2 | 0.88 | 0.976 0.021 0.358 | 0.68 | Br13 | 2.84 |
| K1 | 0.88 | 0.286 0.521 0.833 | 0.68 | Cl2 | 2.87 |

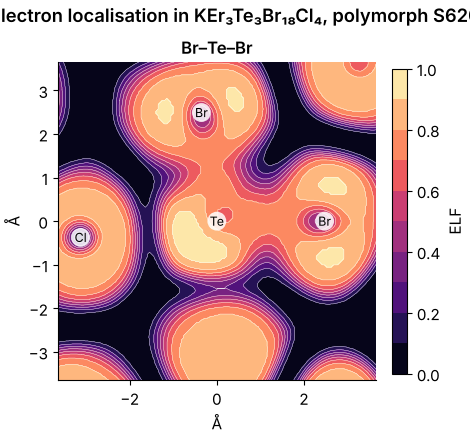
The electron localisation function of the valence electrons in a plane through Br–Te–Br. Atoms within 0.35 Å of a plane are labelled, and values inside their cores mean nothing. Any specks or ragged edges where the density is low are numerical noise.

VASP averages an electron's electrostatic energy in the smooth density over a small sphere round each nucleus. Between atoms of one element, a lower energy tends to bind the core electrons more tightly. It isn't a core level, which also feels exchange and correlation, and the true shape of the atom's own shells inside its sphere. So calculated core levels can split by more or less. These are VASP's values in eV, with the atoms in order of atomic number.

```
 average (electrostatic) potential at core
       1-152.4680       2-152.3047       3-152.7014       4-152.7602       5-152.9376
       6-152.6261       7-152.8786       8-152.6828       9 -84.8820      10 -84.9668
      11 -69.7397      12 -69.9220      13 -70.0689      14 -69.7041      15 -69.2361
      16 -69.3061      17 -69.3364      18 -69.8235      19 -69.7209      20 -69.6837
      21 -69.8167      22 -69.5248      23 -68.7141      24 -68.8537      25 -69.4971
      26 -68.8864      27 -69.0026      28 -69.8711      29 -69.8935      30 -69.7900
      31 -69.9155      32 -68.8534      33 -68.8135      34 -68.8696      35 -69.0683
      36 -69.1692      37 -69.1683      38 -69.3150      39 -69.8405      40 -69.8666
      41 -69.7893      42 -69.6783      43 -69.3290      44 -69.3373      45 -69.1554
      46 -69.2799      47-101.1942      48-101.1503      49-101.1046      50-101.2788
      51-100.8057      52-100.8930      53 -42.0151      54 -42.0168      55 -41.7203
      56 -41.9095      57 -42.0482      58 -41.9352
```

| Site | Energy at the core (eV) | Below the element's mean (eV) | Madelung potential of the Bader charges (V) | Of the nominal charges (V) |
| --- | --- | --- | --- | --- |
| K1 | -84.882 | -0.04 | -5.84 | -7.04 |
| K2 | -84.967 | +0.04 | -5.63 | -6.50 |
| Er1 | -42.015 | +0.07 | -12.17 | -19.03 |
| Er2 | -42.017 | +0.08 | -12.10 | -19.01 |
| Er3 | -41.720 | -0.22 | -13.23 | -19.37 |
| Er4 | -41.910 | -0.03 | -12.60 | -18.55 |
| Er5 | -42.048 | +0.11 | -12.13 | -18.71 |
| Er6 | -41.935 | -0.01 | -12.95 | -19.69 |
| Te1 | -101.194 | +0.12 | -9.44 | -25.64 |
| Te2 | -101.150 | +0.08 | -9.17 | -25.21 |
| Te3 | -101.105 | +0.03 | -9.71 | -25.44 |
| Te4 | -101.279 | +0.21 | -9.48 | -24.83 |
| Te5 | -100.806 | -0.27 | -10.26 | -27.41 |
| Te6 | -100.893 | -0.18 | -10.15 | -26.72 |
| Br1 | -69.740 | +0.30 | +3.14 | +9.76 |
| Br2 | -69.922 | +0.48 | +2.01 | +8.57 |
| Br3 | -70.069 | +0.63 | +2.35 | +9.43 |
| Br4 | -69.704 | +0.26 | +3.05 | +9.33 |
| Br5 | -69.236 | -0.20 | +5.33 | +9.27 |
| Br6 | -69.306 | -0.13 | +5.21 | +9.33 |
| Br7 | -69.336 | -0.10 | +6.92 | +9.70 |
| Br8 | -69.823 | +0.38 | +3.41 | +10.37 |
| Br9 | -69.721 | +0.28 | +3.03 | +9.76 |
| Br10 | -69.684 | +0.24 | +1.87 | +7.38 |
| Br11 | -69.817 | +0.38 | +1.82 | +7.01 |
| Br12 | -69.525 | +0.08 | +1.28 | +5.77 |
| Br13 | -68.714 | -0.73 | +2.97 | +6.41 |
| Br14 | -68.854 | -0.59 | +3.04 | +7.04 |
| Br15 | -69.497 | +0.06 | +1.63 | +7.06 |
| Br16 | -68.886 | -0.55 | +5.11 | +11.50 |
| Br17 | -69.003 | -0.44 | +5.29 | +11.83 |
| Br18 | -69.871 | +0.43 | +4.70 | +9.54 |
| Br19 | -69.894 | +0.45 | +4.76 | +10.15 |
| Br20 | -69.790 | +0.35 | +1.53 | +6.49 |
| Br21 | -69.915 | +0.48 | +1.84 | +7.20 |
| Br22 | -68.853 | -0.59 | +3.13 | +8.16 |
| Br23 | -68.814 | -0.63 | +2.51 | +6.91 |
| Br24 | -68.870 | -0.57 | +5.09 | +9.40 |
| Br25 | -69.068 | -0.37 | +5.39 | +10.50 |
| Br26 | -69.169 | -0.27 | +5.69 | +10.39 |
| Br27 | -69.168 | -0.27 | +6.78 | +9.45 |
| Br28 | -69.315 | -0.13 | +7.28 | +11.56 |
| Br29 | -69.841 | +0.40 | +5.88 | +11.54 |
| Br30 | -69.867 | +0.43 | +5.71 | +11.10 |
| Br31 | -69.789 | +0.35 | +1.58 | +7.20 |
| Br32 | -69.678 | +0.24 | +1.49 | +6.84 |
| Br33 | -69.329 | -0.11 | +6.74 | +9.52 |
| Br34 | -69.337 | -0.10 | +6.46 | +8.71 |
| Br35 | -69.155 | -0.28 | +6.72 | +10.03 |
| Br36 | -69.280 | -0.16 | +7.08 | +11.00 |
| Cl1 | -152.468 | -0.20 | +8.01 | +13.39 |
| Cl2 | -152.305 | -0.37 | +7.75 | +12.71 |
| Cl3 | -152.701 | +0.03 | +7.87 | +10.82 |
| Cl4 | -152.760 | +0.09 | +8.14 | +11.75 |
| Cl5 | -152.938 | +0.27 | +7.92 | +10.71 |
| Cl6 | -152.626 | -0.04 | +6.70 | +11.47 |
| Cl7 | -152.879 | +0.21 | +8.12 | +12.17 |
| Cl8 | -152.683 | +0.01 | +7.70 | +10.35 |

The Madelung potentials are Ewald sums over point charges at the other nuclei. A higher one binds electrons more tightly, but it leaves out the atom's own charge and the shapes of its neighbours, so it need not follow small shifts. Their energy, E = ½ Σ qV, is -3.13 eV per atom with the Bader charges and -12.04 with the nominal ones.

## Thermal expansion and heat capacity of polymorph S620

The phonons here are calculated in the learned interatomic potential that was used for the structure search.

A harmonic crystal doesn't expand. A real one does because its frequencies change with strain, so that straining it can lower the phonons' free energy at the cost of some elastic energy. Two routes are taken. The first expands to first order about the static structure, which gives every direction. The second finds the least of the free energy over several volumes, which also gives the bulk modulus against temperature, but it keeps the static shape of the cell at each volume. Neither includes the change of frequency that the phonons' own amplitudes bring.

### Polymorph S620

The structure (P1, 58 atoms) was taken from DFT and relaxed again in the learned potential, since phonons need a structure at rest in the forces that are used. Its volume went from 34.958 to 34.624 Å³ per atom, a change of −1.0%, and the furthest that an atom moved within the cell was 0.136 Å. The conventional cell is then a = 6.880, b = 15.263 and c = 19.340 Å, with α = 89.1°, β = 82.2° and γ = 86.5°.

The force constants come from moving each of the 58 atoms of the primitive cell by ±0.02 Å along three axes, in a supercell of 232 atoms whose shortest repeat is 19.9 Å. On a mesh of 12×6×4 wave vectors, which avoids Γ, the frequencies reach 8.31 THz and average 3.36 THz. As interpolated, the lowest is imaginary, at 0.39i THz, and the 0.59% of the modes that are imaginary or under 0.1 THz are left out of every sum.

The softest interpolated modes were calculated again in supercells that hold their wave vectors, which are given in the conventional cell's reciprocal axes.

| q | Atoms in the supercell | Lowest mode as interpolated (THz) | Calculated directly (THz) |
| --- | --- | --- | --- |
| (1/2, 1/2, 1/2) | 116 | 0.40i | 0.34i |
| (0, 1/2, 0) | 116 | 0.42i | 0.19 |

The mesh's modes are spread as follows, per atom of the crystal. Each mode is divided among the elements by their shares of its kinetic energy.

| Frequency (THz) | All | Cl | K | Br | Te | Er |
| --- | --- | --- | --- | --- | --- | --- |
| 0.00 to 0.28 | 0.0150 | 0.0006 | 0.0004 | 0.0094 | 0.0024 | 0.0022 |
| 0.28 to 0.55 | 0.0874 | 0.0035 | 0.0028 | 0.0568 | 0.0118 | 0.0124 |
| 0.55 to 0.83 | 0.1384 | 0.0064 | 0.0027 | 0.0928 | 0.0168 | 0.0198 |
| 0.83 to 1.11 | 0.1782 | 0.0085 | 0.0033 | 0.1259 | 0.0178 | 0.0226 |
| 1.11 to 1.39 | 0.2037 | 0.0088 | 0.0042 | 0.1500 | 0.0149 | 0.0258 |
| 1.39 to 1.66 | 0.1820 | 0.0097 | 0.0050 | 0.1383 | 0.0120 | 0.0170 |
| 1.66 to 1.94 | 0.1735 | 0.0170 | 0.0084 | 0.1224 | 0.0096 | 0.0161 |
| 1.94 to 2.22 | 0.1679 | 0.0178 | 0.0136 | 0.1112 | 0.0092 | 0.0160 |
| 2.22 to 2.49 | 0.1310 | 0.0226 | 0.0067 | 0.0801 | 0.0085 | 0.0130 |
| 2.49 to 2.77 | 0.1658 | 0.0206 | 0.0045 | 0.1091 | 0.0119 | 0.0197 |
| 2.77 to 3.05 | 0.1931 | 0.0217 | 0.0055 | 0.1310 | 0.0201 | 0.0149 |
| 3.05 to 3.33 | 0.0912 | 0.0179 | 0.0036 | 0.0512 | 0.0107 | 0.0079 |
| 3.33 to 3.60 | 0.1418 | 0.0243 | 0.0050 | 0.0897 | 0.0159 | 0.0068 |
| 3.60 to 3.88 | 0.0890 | 0.0086 | 0.0079 | 0.0615 | 0.0081 | 0.0029 |
| 3.88 to 4.16 | 0.0746 | 0.0083 | 0.0053 | 0.0537 | 0.0028 | 0.0045 |
| 4.16 to 4.44 | 0.0548 | 0.0046 | 0.0004 | 0.0428 | 0.0020 | 0.0051 |
| 4.44 to 4.71 | 0.0776 | 0.0058 | 0.0007 | 0.0599 | 0.0019 | 0.0093 |
| 4.71 to 4.99 | 0.1121 | 0.0072 | 0.0165 | 0.0715 | 0.0017 | 0.0152 |
| 4.99 to 5.27 | 0.0948 | 0.0059 | 0.0044 | 0.0698 | 0.0021 | 0.0126 |
| 5.27 to 5.54 | 0.0486 | 0.0022 | 0.0003 | 0.0274 | 0.0014 | 0.0174 |
| 5.54 to 5.82 | 0.0341 | 0.0005 | 0.0002 | 0.0188 | 0.0034 | 0.0113 |
| 5.82 to 6.10 | 0.0657 | 0.0158 | 0.0007 | 0.0219 | 0.0207 | 0.0066 |
| 6.10 to 6.38 | 0.0394 | 0.0151 | 0.0003 | 0.0118 | 0.0096 | 0.0025 |
| 6.38 to 6.65 | 0.0233 | 0.0125 | 0.0001 | 0.0059 | 0.0037 | 0.0012 |
| 6.65 to 6.93 | 0.0558 | 0.0279 | 0.0001 | 0.0145 | 0.0080 | 0.0054 |
| 6.93 to 7.21 | 0.0518 | 0.0081 | 0.0000 | 0.0267 | 0.0150 | 0.0020 |
| 7.21 to 7.48 | 0.1037 | 0.0349 | 0.0001 | 0.0384 | 0.0245 | 0.0058 |
| 7.48 to 7.76 | 0.1032 | 0.0308 | 0.0003 | 0.0395 | 0.0276 | 0.0050 |
| 7.76 to 8.04 | 0.0372 | 0.0164 | 0.0001 | 0.0107 | 0.0074 | 0.0026 |
| 8.04 to 8.32 | 0.0491 | 0.0294 | 0.0002 | 0.0082 | 0.0062 | 0.0051 |

#### Heat capacity and entropy

With x = hν/kT, a mode adds k·x²eˣ/(eˣ − 1)² to the heat capacity, k[x/(eˣ − 1) − ln(1 − e⁻ˣ)] to the entropy, and hν/2 + kT ln(1 − e⁻ˣ) to the free energy. These are averaged over the mesh, and given per atom. The mean square frequency is 16.13 THz², which corresponds to a Debye temperature of (h/k)·√(5⟨ν²⟩/3) = 249 K.

| T (K) | Free energy (meV) | Energy (meV) | Entropy (k) | Cv (k) | Cv (J/(g K)) |
| --- | --- | --- | --- | --- | --- |
| 0 | 20.84 | 20.84 | 0.0000 | 0.0000 | 0.0000 |
| 30 | 20.19 | 21.92 | 0.6707 | 0.9808 | 0.0945 |
| 40 | 19.47 | 22.91 | 0.9978 | 1.2987 | 0.1251 |
| 50 | 18.47 | 24.15 | 1.3168 | 1.5613 | 0.1504 |
| 75 | 14.83 | 28.06 | 2.0471 | 2.0355 | 0.1960 |
| 100 | 9.73 | 32.79 | 2.6763 | 2.3301 | 0.2244 |
| 125 | 3.36 | 38.02 | 3.2177 | 2.5153 | 0.2422 |
| 150 | −4.09 | 43.58 | 3.6877 | 2.6354 | 0.2538 |
| 200 | −21.72 | 55.27 | 4.4670 | 2.7726 | 0.2670 |
| 250 | −42.36 | 67.38 | 5.0940 | 2.8432 | 0.2738 |
| 300 | −65.47 | 79.72 | 5.6163 | 2.8838 | 0.2777 |
| 350 | −90.65 | 92.21 | 6.0629 | 2.9090 | 0.2801 |
| 400 | −117.63 | 104.78 | 6.4525 | 2.9258 | 0.2818 |
| 450 | −146.19 | 117.41 | 6.7978 | 2.9374 | 0.2829 |
| 500 | −176.16 | 130.09 | 7.1078 | 2.9458 | 0.2837 |
| 600 | −239.80 | 155.52 | 7.6459 | 2.9568 | 0.2847 |
| 700 | −307.70 | 181.04 | 8.1022 | 2.9635 | 0.2854 |
| 800 | −379.27 | 206.59 | 8.4983 | 2.9679 | 0.2858 |
| 900 | −454.03 | 232.18 | 8.8480 | 2.9709 | 0.2861 |
| 1000 | −531.65 | 257.79 | 9.1611 | 2.9730 | 0.2863 |

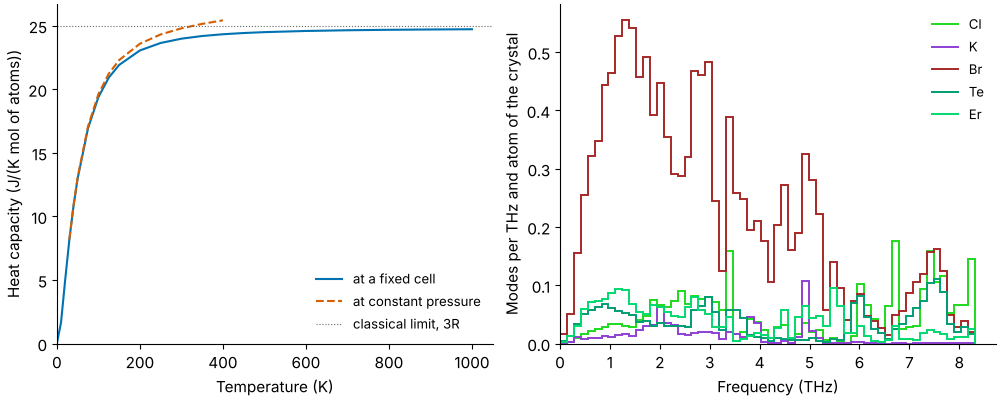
The lattice's heat capacity in S620 (left), and the density of the phonons from which it comes, divided among the elements by their shares of each mode's kinetic energy (right). The curve at constant pressure ends before the strain from warming passes 1.7% in the mean or 3% in one direction.

#### Stiffness

The cell was strained by ±0.6% in each of the six Voigt directions, with shears as engineering strains, and its atoms were relaxed each time. x, y and z are the Cartesian axes in which the conventional cell's unit vectors are a = (1.000, 0.000, 0.000), b = (0.061, 0.998, 0.000), c = (0.136, 0.007, 0.991). Stresses are in GPa, and positive in tension.

| Strain | xx | yy | zz | yz | xz | xy | Energy (meV/atom) | Largest shift (Å) |
| --- | --- | --- | --- | --- | --- | --- | --- | --- |
| +xx | 0.126 | 0.037 | 0.038 | −0.004 | 0.002 | −0.006 | 0.084 | 0.041 |
| −xx | −0.131 | −0.040 | −0.039 | 0.004 | −0.002 | 0.005 | 0.087 | 0.044 |
| +yy | 0.037 | 0.072 | 0.049 | −0.004 | 0.003 | −0.007 | 0.049 | 0.029 |
| −yy | −0.040 | −0.077 | −0.052 | 0.004 | −0.004 | 0.008 | 0.052 | 0.031 |
| +zz | 0.037 | 0.049 | 0.082 | 0.002 | −0.004 | 0.001 | 0.056 | 0.054 |
| −zz | −0.040 | −0.052 | −0.088 | −0.001 | 0.003 | −0.002 | 0.056 | 0.062 |
| +yz | −0.004 | −0.005 | 0.001 | 0.029 | 0.000 | 0.000 | 0.021 | 0.023 |
| −yz | 0.004 | 0.004 | −0.001 | −0.029 | −0.001 | −0.001 | 0.021 | 0.026 |
| +xz | 0.002 | 0.003 | −0.003 | 0.000 | 0.022 | −0.001 | 0.016 | 0.025 |
| −xz | −0.002 | −0.004 | 0.004 | −0.001 | −0.022 | 0.000 | 0.016 | 0.027 |
| +xy | −0.006 | −0.008 | 0.001 | 0.000 | 0.000 | 0.013 | 0.008 | 0.031 |
| −xy | 0.005 | 0.007 | −0.002 | −0.001 | 0.001 | −0.015 | 0.012 | 0.028 |

Each column of the stiffness is the difference between two such stresses over 0.012. So C₁₁ = (0.126 − (−0.131))/0.012 = 21.4 GPa. Making the matrix symmetric and giving it the relaxed structure's symmetry changes no entry by more than 0.1 GPa.

| C (GPa) | xx | yy | zz | yz | xz | xy |
| --- | --- | --- | --- | --- | --- | --- |
| xx | 21.4 | 6.4 | 6.4 | −0.7 | 0.3 | −1.0 |
| yy | 6.4 | 12.4 | 8.4 | −0.7 | 0.6 | −1.2 |
| zz | 6.4 | 8.4 | 14.1 | 0.2 | −0.6 | 0.2 |
| yz | −0.7 | −0.7 | 0.2 | 4.8 | 0.1 | 0.1 |
| xz | 0.3 | 0.6 | −0.6 | 0.1 | 3.7 | −0.1 |
| xy | −1.0 | −1.2 | 0.2 | 0.1 | −0.1 | 2.3 |

Its least eigenvalue is 1.8 GPa, so it resists every strain. Its inverse is the compliance S, and one over the sum of S's upper left nine entries is the static bulk modulus under even pressure, 9.5 GPa.

#### Grüneisen parameters

The force constants were calculated again in each of the twelve strained cells. A mode with eigenvector e and angular frequency ω then has γᵢ = −⟨e|∂D/∂εᵢ|e⟩/(2ω²) = −∂ln ω/∂εᵢ, where D is the dynamical matrix, and its volume parameter is the mean of γ along x, y and z. The optical modes at Γ are these. Modes within 0.005 THz share their mean. No separate long-range electric term is added to the phonons, so the splitting of longitudinal from transverse optical modes is missing at Γ and rough near it.

| Mode | THz | Mostly | γ xx | γ yy | γ zz | γ volume |
| --- | --- | --- | --- | --- | --- | --- |
| 4 | 0.32 | Br 64% | −1.81 | 4.36 | −0.33 | 0.74 |
| 5 | 0.37 | Br 59% | −0.44 | 3.03 | 6.23 | 2.94 |
| 6 | 0.41 | Br 60% | 0.48 | 4.26 | 2.45 | 2.39 |
| 7 | 0.46 | Br 65% | 0.70 | 3.95 | 0.89 | 1.85 |
| 8 | 0.49 | Br 65% | 0.63 | 2.75 | 1.33 | 1.57 |
| 9 | 0.56 | Br 65% | 1.20 | 2.25 | 1.01 | 1.49 |
| 10 | 0.59 | Br 62% | 0.68 | 2.82 | 2.57 | 2.02 |
| 11 | 0.59 | Br 59% | 0.68 | 2.82 | 2.57 | 2.02 |
| 12 | 0.63 | Br 69% | 0.89 | 2.29 | 2.39 | 1.86 |
| 13 | 0.66 | Br 70% | 1.39 | 4.77 | 4.92 | 3.70 |
| 14 | 0.70 | Br 74% | 1.11 | 3.81 | 3.10 | 2.67 |
| 15 | 0.77 | Br 78% | 0.49 | 4.04 | 3.17 | 2.56 |
| 16 | 0.80 | Br 67% | 2.66 | 1.99 | 4.77 | 3.14 |
| 17 | 0.82 | Br 71% | 0.27 | 2.14 | 2.03 | 1.48 |
| 18 | 0.84 | Br 68% | −1.07 | 3.97 | 4.27 | 2.39 |
| 19 | 0.88 | Br 76% | 1.15 | 3.72 | 3.51 | 2.79 |
| 20 | 0.93 | Br 75% | 1.33 | 3.17 | 3.13 | 2.55 |
| 21 | 0.94 | Br 79% | 2.13 | 2.16 | 2.09 | 2.13 |
| 22 | 0.98 | Br 76% | 1.03 | 1.71 | 2.21 | 1.65 |
| 23 | 1.01 | Br 64% | 1.21 | 3.20 | 1.91 | 2.11 |
| 24 | 1.07 | Br 63% | 1.68 | 1.77 | 1.69 | 1.71 |
| 25 | 1.09 | Br 82% | 2.00 | 1.84 | 0.96 | 1.60 |
| 26 | 1.10 | Br 77% | 2.24 | 2.13 | 1.74 | 2.04 |
| 27 | 1.13 | Br 70% | 0.94 | 2.99 | 1.49 | 1.81 |
| 28 | 1.15 | Br 65% | 1.88 | 2.45 | 2.05 | 2.13 |
| 29 | 1.16 | Br 76% | 1.41 | 1.62 | 1.61 | 1.55 |
| 30 | 1.18 | Br 68% | 0.84 | 1.13 | 1.46 | 1.14 |
| 31 | 1.19 | Br 65% | 0.69 | 2.49 | 1.40 | 1.53 |
| 32 | 1.22 | Br 75% | 1.40 | 2.46 | 2.48 | 2.12 |
| 33 | 1.23 | Br 73% | 0.54 | 1.76 | 0.94 | 1.08 |
| 34 | 1.28 | Br 78% | 1.13 | 1.59 | 1.98 | 1.57 |
| 35 | 1.31 | Br 81% | 1.79 | 1.67 | 2.00 | 1.82 |
| 36 | 1.34 | Br 74% | 1.27 | 2.36 | 2.00 | 1.88 |
| 37 | 1.36 | Br 77% | 0.67 | 1.41 | 1.30 | 1.13 |
| 38 | 1.38 | Br 77% | 0.21 | 1.80 | 1.37 | 1.13 |
| 39 | 1.41 | Br 87% | 1.24 | 1.17 | 1.49 | 1.30 |
| 40 | 1.43 | Br 80% | 0.90 | 0.80 | 0.90 | 0.87 |
| 41 | 1.44 | Br 73% | 1.11 | 1.10 | 0.55 | 0.92 |
| 42 | 1.47 | Br 82% | 0.98 | 1.11 | 1.19 | 1.09 |
| 43 | 1.51 | Br 84% | 1.02 | 1.56 | 1.04 | 1.21 |
| 44 | 1.54 | Br 81% | 0.87 | 1.35 | 1.72 | 1.31 |
| 45 | 1.56 | Br 80% | 1.18 | 1.56 | 0.74 | 1.16 |
| 46 | 1.59 | Br 74% | 1.89 | 1.98 | 1.26 | 1.71 |
| 47 | 1.61 | Br 79% | 1.14 | 1.42 | 1.36 | 1.31 |
| 48 | 1.65 | Br 78% | 1.07 | 1.48 | 1.03 | 1.19 |
| 49 | 1.69 | Br 83% | 1.47 | 1.16 | 1.37 | 1.33 |
| 50 | 1.70 | Br 75% | 1.62 | 1.23 | 1.28 | 1.38 |
| 51 | 1.74 | Br 73% | 1.03 | 1.04 | 1.61 | 1.23 |
| 52 | 1.77 | Br 70% | 0.95 | 0.91 | 0.82 | 0.89 |
| 53 | 1.81 | Br 52% | 1.24 | 1.00 | 0.82 | 1.02 |
| 54 | 1.84 | Br 64% | 1.16 | 1.26 | 0.67 | 1.03 |
| 55 | 1.87 | Br 69% | 1.00 | 1.40 | 0.54 | 0.98 |
| 56 | 1.88 | Br 83% | 0.83 | 1.06 | 0.94 | 0.94 |
| 57 | 1.91 | Br 58% | 0.93 | 1.09 | 0.49 | 0.84 |
| 58 | 1.96 | Br 58% | 0.97 | 1.96 | 1.19 | 1.37 |
| 59 | 2.00 | Br 61% | 1.34 | 1.37 | 0.48 | 1.06 |
| 60 | 2.02 | Br 71% | 0.49 | 0.67 | 1.05 | 0.74 |
| 61 | 2.05 | Br 67% | 0.73 | 1.15 | 0.52 | 0.80 |
| 62 | 2.07 | Br 73% | 0.29 | 0.84 | 0.53 | 0.56 |
| 63 | 2.11 | Br 64% | 0.59 | 1.02 | 1.08 | 0.90 |
| 64 | 2.13 | Br 67% | 0.72 | 0.97 | 1.23 | 0.98 |
| 65 | 2.17 | Br 67% | 0.39 | 1.16 | 0.49 | 0.68 |
| 66 | 2.18 | Br 77% | 0.55 | 0.35 | 0.73 | 0.55 |
| 67 | 2.20 | Br 65% | 0.57 | 0.90 | 0.41 | 0.63 |
| 68 | 2.24 | Br 75% | 0.62 | 0.75 | 0.77 | 0.71 |
| 69 | 2.28 | Br 66% | 0.42 | 0.92 | 0.50 | 0.62 |
| 70 | 2.29 | Br 69% | 0.41 | 1.30 | 1.02 | 0.91 |
| 71 | 2.33 | Br 68% | −0.05 | 0.94 | 0.89 | 0.59 |
| 72 | 2.37 | Br 62% | 0.44 | 0.93 | 1.09 | 0.82 |
| 73 | 2.39 | Br 56% | −0.19 | 0.84 | 0.64 | 0.43 |
| 74 | 2.44 | Br 61% | −0.05 | 0.99 | 0.74 | 0.56 |
| 75 | 2.45 | Br 42% | 0.70 | 0.70 | 0.36 | 0.59 |
| 76 | 2.53 | Br 56% | 0.22 | 0.54 | 0.41 | 0.39 |
| 77 | 2.55 | Br 53% | 0.36 | 0.80 | 0.17 | 0.45 |
| 78 | 2.60 | Br 62% | 0.65 | 0.49 | 0.36 | 0.50 |
| 79 | 2.63 | Br 73% | 0.34 | 0.75 | 0.37 | 0.49 |
| 80 | 2.67 | Br 54% | 0.17 | 0.57 | 0.21 | 0.32 |
| 81 | 2.68 | Br 73% | 0.05 | 0.67 | 0.06 | 0.26 |
| 82 | 2.72 | Br 68% | 0.32 | 0.84 | 0.34 | 0.50 |
| 83 | 2.74 | Br 70% | 0.12 | 0.46 | 0.51 | 0.36 |
| 84 | 2.74 | Br 70% | −0.30 | 0.36 | 0.44 | 0.17 |
| 85 | 2.77 | Br 57% | 0.29 | 0.67 | 0.49 | 0.48 |
| 86 | 2.78 | Br 72% | −0.03 | 0.67 | 0.56 | 0.40 |
| 87 | 2.81 | Br 70% | −0.06 | 0.53 | 0.67 | 0.38 |
| 88 | 2.83 | Br 66% | −0.03 | 0.53 | 0.48 | 0.32 |
| 89 | 2.88 | Br 67% | 0.19 | 0.50 | 0.48 | 0.39 |
| 90 | 2.90 | Br 76% | 0.05 | 0.62 | 0.47 | 0.38 |
| 91 | 2.91 | Br 58% | 0.15 | 0.81 | 0.48 | 0.48 |
| 92 | 2.93 | Br 64% | 0.09 | 0.57 | 0.54 | 0.40 |
| 93 | 2.95 | Br 62% | −0.03 | 0.43 | 0.16 | 0.18 |
| 94 | 3.00 | Br 64% | 0.36 | 0.62 | 0.75 | 0.57 |
| 95 | 3.01 | Br 51% | 0.28 | 0.56 | 0.42 | 0.42 |
| 96 | 3.05 | Br 62% | 0.14 | 0.47 | 0.37 | 0.33 |
| 97 | 3.06 | Br 69% | 0.42 | 0.67 | 0.58 | 0.56 |
| 98 | 3.15 | Br 70% | 0.30 | 0.57 | 0.36 | 0.41 |
| 99 | 3.17 | Br 66% | 0.03 | 0.37 | 0.35 | 0.25 |
| 100 | 3.24 | Cl 33% | 0.16 | 0.41 | 0.25 | 0.27 |
| 101 | 3.30 | Br 62% | 0.38 | 0.51 | 0.64 | 0.51 |
| 102 | 3.33 | Cl 49% | 0.52 | 0.51 | 0.61 | 0.55 |
| 103 | 3.33 | Br 57% | 0.63 | 0.69 | 0.69 | 0.67 |
| 104 | 3.35 | Cl 43% | 0.47 | 0.49 | 0.60 | 0.52 |
| 105 | 3.39 | Br 78% | 0.33 | 0.64 | 0.45 | 0.47 |
| 106 | 3.46 | Br 75% | 0.81 | 0.74 | 0.55 | 0.70 |
| 107 | 3.49 | Br 71% | 0.68 | 0.38 | 0.55 | 0.54 |
| 108 | 3.54 | Br 77% | 0.78 | 0.63 | 0.62 | 0.68 |
| 109 | 3.54 | Br 75% | 0.78 | 0.63 | 0.62 | 0.68 |
| 110 | 3.55 | Br 71% | 0.55 | 0.36 | 0.60 | 0.50 |
| 111 | 3.62 | Br 71% | 0.60 | 0.68 | 0.91 | 0.73 |
| 112 | 3.68 | Br 73% | 0.32 | 0.57 | 0.56 | 0.49 |
| 113 | 3.72 | Br 80% | 0.42 | 0.64 | 0.54 | 0.53 |
| 114 | 3.75 | Br 81% | 0.59 | 0.68 | 0.67 | 0.65 |
| 115 | 3.82 | Br 44% | −0.15 | 0.89 | 0.54 | 0.43 |
| 116 | 3.87 | Br 41% | 0.79 | 0.94 | 1.43 | 1.05 |
| 117 | 3.94 | Br 90% | 0.62 | 0.52 | 0.48 | 0.54 |
| 118 | 4.07 | Br 64% | 0.19 | 0.24 | 0.41 | 0.28 |
| 119 | 4.14 | Br 91% | 0.59 | 0.59 | 0.69 | 0.62 |
| 120 | 4.35 | Br 75% | 0.38 | 0.46 | 0.28 | 0.37 |
| 121 | 4.40 | Br 82% | 0.48 | 0.28 | 0.38 | 0.38 |
| 122 | 4.41 | Br 82% | 0.41 | 0.19 | 0.53 | 0.38 |
| 123 | 4.44 | Br 70% | 0.80 | 0.44 | 0.53 | 0.59 |
| 124 | 4.46 | Br 76% | 1.01 | 0.39 | 0.48 | 0.63 |
| 125 | 4.49 | Br 72% | 0.59 | 0.20 | 0.16 | 0.32 |
| 126 | 4.63 | Br 90% | 0.74 | 0.41 | 0.09 | 0.41 |
| 127 | 4.67 | Br 74% | 0.39 | 0.02 | 0.23 | 0.22 |
| 128 | 4.78 | Br 68% | 0.54 | 0.25 | 0.11 | 0.30 |
| 129 | 4.82 | Br 85% | 0.57 | 0.16 | 0.17 | 0.30 |
| 130 | 4.83 | Br 75% | 0.42 | 0.03 | 0.14 | 0.20 |
| 131 | 4.91 | Br 69% | 0.78 | 0.43 | 0.43 | 0.55 |
| 132 | 4.93 | Br 59% | 0.80 | 0.42 | 0.67 | 0.63 |
| 133 | 4.96 | Br 56% | 0.84 | 0.53 | 0.90 | 0.76 |
| 134 | 5.02 | Br 69% | 0.78 | 0.37 | 0.40 | 0.51 |
| 135 | 5.05 | Br 64% | 1.01 | 0.29 | 0.42 | 0.58 |
| 136 | 5.12 | Br 73% | 0.91 | 0.39 | 0.69 | 0.66 |
| 137 | 5.16 | Br 65% | 0.60 | 0.20 | 0.27 | 0.35 |
| 138 | 5.20 | Br 67% | 0.66 | 0.18 | 0.35 | 0.40 |
| 139 | 5.22 | Br 66% | 0.64 | 0.12 | 0.40 | 0.38 |
| 140 | 5.39 | Br 56% | 0.58 | 0.31 | 0.38 | 0.42 |
| 141 | 5.44 | Br 55% | 0.32 | 0.19 | 0.13 | 0.21 |
| 142 | 5.51 | Br 57% | 0.52 | 0.41 | 0.24 | 0.39 |
| 143 | 5.57 | Br 57% | 0.62 | 0.45 | 0.29 | 0.45 |
| 144 | 5.75 | Te 49% | 0.37 | 0.00 | −0.02 | 0.12 |
| 145 | 5.80 | Br 45% | 0.38 | 0.05 | 0.07 | 0.16 |
| 146 | 5.91 | Br 41% | 0.50 | 0.05 | 0.24 | 0.26 |
| 147 | 5.95 | Cl 39% | 0.26 | 0.17 | 0.24 | 0.22 |
| 148 | 5.98 | Cl 38% | 0.35 | 0.16 | 0.25 | 0.25 |
| 149 | 6.12 | Cl 85% | 0.91 | 0.17 | 0.53 | 0.54 |
| 150 | 6.32 | Br 54% | 0.15 | −0.24 | −0.26 | −0.12 |
| 151 | 6.66 | Cl 87% | 0.63 | 0.42 | 0.40 | 0.48 |
| 152 | 6.71 | Cl 38% | 0.22 | −0.01 | 0.42 | 0.21 |
| 153 | 6.73 | Cl 61% | 0.12 | 0.15 | 0.39 | 0.22 |
| 154 | 6.83 | Br 42% | 0.26 | 0.10 | 0.20 | 0.19 |
| 155 | 6.97 | Br 53% | 0.29 | 0.15 | 0.25 | 0.23 |
| 156 | 7.10 | Br 42% | 0.27 | 0.32 | 0.23 | 0.27 |
| 157 | 7.16 | Br 61% | 0.20 | 0.18 | 0.33 | 0.23 |
| 158 | 7.26 | Cl 42% | 0.38 | 0.32 | 0.22 | 0.31 |
| 159 | 7.32 | Cl 41% | 0.46 | 0.24 | 0.17 | 0.29 |
| 160 | 7.33 | Br 37% | 0.27 | 0.26 | 0.17 | 0.23 |
| 161 | 7.39 | Cl 43% | 0.35 | 0.24 | 0.26 | 0.29 |
| 162 | 7.42 | Br 37% | 0.35 | 0.25 | 0.18 | 0.26 |
| 163 | 7.44 | Br 39% | 0.27 | 0.20 | 0.09 | 0.19 |
| 164 | 7.51 | Br 37% | 0.38 | 0.33 | 0.23 | 0.31 |
| 165 | 7.58 | Br 42% | 0.16 | 0.22 | 0.25 | 0.21 |
| 166 | 7.62 | Br 57% | 0.26 | 0.16 | 0.09 | 0.17 |
| 167 | 7.63 | Cl 55% | 0.26 | 0.16 | 0.09 | 0.17 |
| 168 | 7.69 | Cl 37% | −0.01 | 0.04 | −0.11 | −0.03 |
| 169 | 7.73 | Br 41% | 0.11 | 0.12 | 0.01 | 0.08 |
| 170 | 7.82 | Br 42% | 0.15 | 0.10 | 0.12 | 0.12 |
| 171 | 7.90 | Cl 60% | 0.11 | 0.24 | 0.03 | 0.12 |
| 172 | 8.04 | Cl 42% | 0.20 | 0.09 | 0.04 | 0.11 |
| 173 | 8.16 | Cl 62% | 0.27 | 0.29 | 0.19 | 0.25 |
| 174 | 8.27 | Cl 74% | 0.45 | 0.21 | 0.55 | 0.40 |

Over the whole mesh, with the branches numbered by frequency at each wave vector:

| Branch | Range (THz) | Mean γ | Its standard deviation | Heat capacity at 300 K (k) | Mostly |
| --- | --- | --- | --- | --- | --- |
| 1 | 0.39i to 0.26 | −0.51 | 5.15 | 0.167 | Br 72% |
| 2 | 0.22i to 0.37 | 3.63 | 3.29 | 0.805 | Br 65% |
| 3 | 0.10 to 0.44 | 3.51 | 3.37 | 1.000 | Br 64% |
| 4 | 0.25 to 0.50 | 2.28 | 0.92 | 1.000 | Br 65% |
| 5 | 0.30 to 0.56 | 1.97 | 0.79 | 1.000 | Br 65% |
| 6 | 0.39 to 0.60 | 2.03 | 0.61 | 0.999 | Br 64% |
| 7 | 0.43 to 0.62 | 2.01 | 0.54 | 0.999 | Br 65% |
| 8 | 0.45 to 0.64 | 2.17 | 0.48 | 0.999 | Br 67% |
| 9 | 0.52 to 0.68 | 2.24 | 0.49 | 0.999 | Br 67% |
| 10 | 0.57 to 0.72 | 2.19 | 0.42 | 0.999 | Br 66% |
| 11 | 0.59 to 0.75 | 2.12 | 0.42 | 0.999 | Br 65% |
| 12 | 0.62 to 0.78 | 2.23 | 0.45 | 0.999 | Br 66% |
| 13 | 0.66 to 0.81 | 2.40 | 0.33 | 0.999 | Br 67% |
| 14 | 0.70 to 0.84 | 2.37 | 0.28 | 0.999 | Br 68% |
| 15 | 0.71 to 0.86 | 2.45 | 0.33 | 0.999 | Br 69% |
| 16 | 0.75 to 0.89 | 2.44 | 0.38 | 0.998 | Br 70% |
| 17 | 0.80 to 0.93 | 2.26 | 0.37 | 0.998 | Br 70% |
| 18 | 0.83 to 0.95 | 2.19 | 0.32 | 0.998 | Br 70% |
| 19 | 0.88 to 0.97 | 2.07 | 0.26 | 0.998 | Br 71% |
| 20 | 0.91 to 0.99 | 2.09 | 0.26 | 0.998 | Br 71% |
| 21 | 0.94 to 1.01 | 1.96 | 0.28 | 0.998 | Br 71% |
| 22 | 0.97 to 1.05 | 1.99 | 0.24 | 0.998 | Br 71% |
| 23 | 1.00 to 1.08 | 1.95 | 0.25 | 0.998 | Br 70% |
| 24 | 1.03 to 1.10 | 1.91 | 0.29 | 0.998 | Br 70% |
| 25 | 1.05 to 1.13 | 1.89 | 0.27 | 0.997 | Br 72% |
| 26 | 1.07 to 1.16 | 1.83 | 0.27 | 0.997 | Br 72% |
| 27 | 1.10 to 1.17 | 1.68 | 0.22 | 0.997 | Br 74% |
| 28 | 1.11 to 1.21 | 1.68 | 0.24 | 0.997 | Br 71% |
| 29 | 1.13 to 1.23 | 1.81 | 0.28 | 0.997 | Br 72% |
| 30 | 1.18 to 1.26 | 1.54 | 0.20 | 0.997 | Br 73% |
| 31 | 1.19 to 1.28 | 1.60 | 0.22 | 0.997 | Br 74% |
| 32 | 1.21 to 1.30 | 1.49 | 0.22 | 0.997 | Br 74% |
| 33 | 1.23 to 1.33 | 1.40 | 0.19 | 0.997 | Br 71% |
| 34 | 1.26 to 1.36 | 1.44 | 0.18 | 0.996 | Br 75% |
| 35 | 1.29 to 1.37 | 1.59 | 0.24 | 0.996 | Br 76% |
| 36 | 1.32 to 1.40 | 1.44 | 0.21 | 0.996 | Br 76% |
| 37 | 1.34 to 1.42 | 1.29 | 0.17 | 0.996 | Br 75% |
| 38 | 1.36 to 1.45 | 1.30 | 0.17 | 0.996 | Br 76% |
| 39 | 1.39 to 1.47 | 1.31 | 0.19 | 0.996 | Br 78% |
| 40 | 1.40 to 1.50 | 1.31 | 0.20 | 0.996 | Br 77% |
| 41 | 1.42 to 1.52 | 1.35 | 0.14 | 0.995 | Br 79% |
| 42 | 1.45 to 1.54 | 1.27 | 0.16 | 0.995 | Br 77% |
| 43 | 1.47 to 1.56 | 1.27 | 0.11 | 0.995 | Br 77% |
| 44 | 1.52 to 1.57 | 1.22 | 0.17 | 0.995 | Br 77% |
| 45 | 1.56 to 1.60 | 1.30 | 0.19 | 0.995 | Br 75% |
| 46 | 1.59 to 1.63 | 1.28 | 0.21 | 0.995 | Br 72% |
| 47 | 1.61 to 1.67 | 1.22 | 0.29 | 0.994 | Br 73% |
| 48 | 1.63 to 1.68 | 1.25 | 0.23 | 0.994 | Br 77% |
| 49 | 1.66 to 1.70 | 1.21 | 0.14 | 0.994 | Br 76% |
| 50 | 1.69 to 1.73 | 1.15 | 0.18 | 0.994 | Br 77% |
| 51 | 1.71 to 1.76 | 1.14 | 0.13 | 0.994 | Br 75% |
| 52 | 1.74 to 1.79 | 1.05 | 0.10 | 0.993 | Br 73% |
| 53 | 1.77 to 1.81 | 0.95 | 0.11 | 0.993 | Br 68% |
| 54 | 1.79 to 1.85 | 0.93 | 0.12 | 0.993 | Br 67% |
| 55 | 1.81 to 1.87 | 0.88 | 0.17 | 0.993 | Br 66% |
| 56 | 1.85 to 1.89 | 0.82 | 0.17 | 0.993 | Br 69% |
| 57 | 1.88 to 1.93 | 0.86 | 0.18 | 0.992 | Br 63% |
| 58 | 1.90 to 1.99 | 1.02 | 0.19 | 0.992 | Br 65% |
| 59 | 1.93 to 2.02 | 0.94 | 0.14 | 0.992 | Br 64% |
| 60 | 1.96 to 2.04 | 0.93 | 0.13 | 0.992 | Br 66% |
| 61 | 1.99 to 2.06 | 0.99 | 0.19 | 0.991 | Br 66% |
| 62 | 2.01 to 2.08 | 0.85 | 0.18 | 0.991 | Br 69% |
| 63 | 2.03 to 2.11 | 0.95 | 0.14 | 0.991 | Br 71% |
| 64 | 2.06 to 2.13 | 0.88 | 0.16 | 0.991 | Br 68% |
| 65 | 2.08 to 2.17 | 0.74 | 0.09 | 0.990 | Br 67% |
| 66 | 2.11 to 2.20 | 0.67 | 0.14 | 0.990 | Br 68% |
| 67 | 2.15 to 2.22 | 0.66 | 0.13 | 0.990 | Br 64% |
| 68 | 2.18 to 2.26 | 0.79 | 0.11 | 0.990 | Br 64% |
| 69 | 2.21 to 2.29 | 0.82 | 0.09 | 0.989 | Br 59% |
| 70 | 2.25 to 2.31 | 0.82 | 0.11 | 0.989 | Br 60% |
| 71 | 2.26 to 2.34 | 0.72 | 0.10 | 0.989 | Br 63% |
| 72 | 2.32 to 2.39 | 0.61 | 0.09 | 0.988 | Br 60% |
| 73 | 2.37 to 2.42 | 0.59 | 0.12 | 0.988 | Br 59% |
| 74 | 2.41 to 2.46 | 0.67 | 0.12 | 0.987 | Br 63% |
| 75 | 2.44 to 2.49 | 0.65 | 0.10 | 0.987 | Br 59% |
| 76 | 2.50 to 2.56 | 0.42 | 0.08 | 0.986 | Br 59% |
| 77 | 2.53 to 2.59 | 0.41 | 0.07 | 0.986 | Br 63% |
| 78 | 2.55 to 2.63 | 0.42 | 0.06 | 0.986 | Br 72% |
| 79 | 2.58 to 2.66 | 0.39 | 0.06 | 0.986 | Br 65% |
| 80 | 2.62 to 2.68 | 0.40 | 0.06 | 0.985 | Br 66% |
| 81 | 2.65 to 2.70 | 0.37 | 0.08 | 0.985 | Br 67% |
| 82 | 2.66 to 2.72 | 0.42 | 0.07 | 0.985 | Br 68% |
| 83 | 2.68 to 2.74 | 0.38 | 0.10 | 0.984 | Br 66% |
| 84 | 2.71 to 2.77 | 0.39 | 0.06 | 0.984 | Br 67% |
| 85 | 2.74 to 2.79 | 0.40 | 0.05 | 0.984 | Br 66% |
| 86 | 2.77 to 2.82 | 0.45 | 0.08 | 0.984 | Br 65% |
| 87 | 2.80 to 2.83 | 0.49 | 0.07 | 0.983 | Br 69% |
| 88 | 2.83 to 2.86 | 0.42 | 0.09 | 0.983 | Br 66% |
| 89 | 2.85 to 2.91 | 0.39 | 0.04 | 0.983 | Br 70% |
| 90 | 2.87 to 2.92 | 0.36 | 0.06 | 0.982 | Br 70% |
| 91 | 2.90 to 2.93 | 0.36 | 0.06 | 0.982 | Br 70% |
| 92 | 2.91 to 2.96 | 0.43 | 0.08 | 0.982 | Br 71% |
| 93 | 2.93 to 2.98 | 0.45 | 0.10 | 0.982 | Br 69% |
| 94 | 2.95 to 3.01 | 0.52 | 0.07 | 0.981 | Br 70% |
| 95 | 2.97 to 3.05 | 0.35 | 0.09 | 0.981 | Br 59% |
| 96 | 3.02 to 3.07 | 0.31 | 0.11 | 0.980 | Br 61% |
| 97 | 3.04 to 3.10 | 0.45 | 0.06 | 0.980 | Br 64% |
| 98 | 3.10 to 3.15 | 0.37 | 0.19 | 0.979 | Br 59% |
| 99 | 3.14 to 3.18 | 0.30 | 0.14 | 0.979 | Br 61% |
| 100 | 3.17 to 3.24 | 0.24 | 0.03 | 0.978 | Br 38% |
| 101 | 3.29 to 3.33 | 0.46 | 0.07 | 0.977 | Br 64% |
| 102 | 3.32 to 3.34 | 0.79 | 0.10 | 0.977 | Cl 55% |
| 103 | 3.33 to 3.36 | 0.50 | 0.10 | 0.976 | Br 49% |
| 104 | 3.34 to 3.40 | 0.53 | 0.06 | 0.976 | Br 63% |
| 105 | 3.37 to 3.42 | 0.51 | 0.06 | 0.976 | Br 64% |
| 106 | 3.42 to 3.47 | 0.63 | 0.07 | 0.975 | Br 74% |
| 107 | 3.43 to 3.50 | 0.58 | 0.08 | 0.975 | Br 72% |
| 108 | 3.49 to 3.53 | 0.60 | 0.08 | 0.974 | Br 74% |
| 109 | 3.52 to 3.59 | 0.56 | 0.08 | 0.973 | Br 73% |
| 110 | 3.55 to 3.64 | 0.47 | 0.06 | 0.973 | Br 72% |
| 111 | 3.61 to 3.69 | 0.55 | 0.09 | 0.972 | Br 74% |
| 112 | 3.67 to 3.76 | 0.43 | 0.11 | 0.971 | Br 77% |
| 113 | 3.71 to 3.83 | 0.61 | 0.10 | 0.970 | Br 61% |
| 114 | 3.76 to 3.88 | 0.52 | 0.11 | 0.969 | Br 79% |
| 115 | 3.82 to 3.92 | 0.67 | 0.13 | 0.969 | Br 53% |
| 116 | 3.87 to 3.98 | 0.78 | 0.29 | 0.968 | Br 55% |
| 117 | 3.94 to 4.00 | 0.51 | 0.04 | 0.967 | Br 79% |
| 118 | 4.07 to 4.09 | 0.43 | 0.09 | 0.965 | Br 72% |
| 119 | 4.10 to 4.16 | 0.52 | 0.08 | 0.964 | Br 87% |
| 120 | 4.21 to 4.36 | 0.45 | 0.07 | 0.962 | Br 81% |
| 121 | 4.29 to 4.39 | 0.39 | 0.02 | 0.961 | Br 77% |
| 122 | 4.36 to 4.42 | 0.38 | 0.06 | 0.960 | Br 74% |
| 123 | 4.44 to 4.51 | 0.54 | 0.04 | 0.958 | Br 72% |
| 124 | 4.46 to 4.53 | 0.38 | 0.14 | 0.958 | Br 72% |
| 125 | 4.49 to 4.55 | 0.44 | 0.07 | 0.957 | Br 74% |
| 126 | 4.63 to 4.68 | 0.35 | 0.04 | 0.955 | Br 91% |
| 127 | 4.67 to 4.75 | 0.16 | 0.04 | 0.954 | Br 75% |
| 128 | 4.77 to 4.80 | 0.32 | 0.02 | 0.953 | Br 69% |
| 129 | 4.83 to 4.87 | 0.52 | 0.24 | 0.951 | Br 73% |
| 130 | 4.84 to 4.91 | 0.42 | 0.20 | 0.951 | Br 73% |
| 131 | 4.91 to 4.93 | 0.88 | 0.28 | 0.950 | Br 50% |
| 132 | 4.93 to 4.96 | 0.63 | 0.12 | 0.950 | Br 58% |
| 133 | 4.95 to 4.98 | 0.71 | 0.20 | 0.949 | Br 55% |
| 134 | 4.99 to 5.04 | 0.29 | 0.05 | 0.948 | Br 76% |
| 135 | 5.04 to 5.07 | 0.39 | 0.18 | 0.947 | Br 69% |
| 136 | 5.07 to 5.12 | 0.37 | 0.17 | 0.946 | Br 78% |
| 137 | 5.13 to 5.16 | 0.41 | 0.08 | 0.945 | Br 76% |
| 138 | 5.17 to 5.21 | 0.44 | 0.09 | 0.944 | Br 72% |
| 139 | 5.22 to 5.31 | 0.32 | 0.14 | 0.943 | Br 64% |
| 140 | 5.39 to 5.44 | 0.40 | 0.02 | 0.940 | Br 56% |
| 141 | 5.43 to 5.53 | 0.32 | 0.06 | 0.939 | Br 54% |
| 142 | 5.51 to 5.58 | 0.34 | 0.02 | 0.937 | Br 55% |
| 143 | 5.55 to 5.72 | 0.46 | 0.02 | 0.935 | Br 59% |
| 144 | 5.76 to 5.97 | 0.18 | 0.03 | 0.929 | Te 42% |
| 145 | 5.80 to 6.06 | 0.15 | 0.03 | 0.928 | Br 41% |
| 146 | 5.90 to 6.08 | 0.30 | 0.13 | 0.926 | Cl 32% |
| 147 | 5.92 to 6.14 | 0.24 | 0.11 | 0.925 | Br 32% |
| 148 | 5.97 to 6.21 | 0.25 | 0.08 | 0.924 | Cl 33% |
| 149 | 6.11 to 6.36 | 0.28 | 0.17 | 0.921 | Cl 67% |
| 150 | 6.32 to 6.45 | 0.02 | 0.10 | 0.918 | Br 41% |
| 151 | 6.63 to 6.66 | 0.38 | 0.05 | 0.911 | Cl 72% |
| 152 | 6.67 to 6.72 | 0.30 | 0.05 | 0.910 | Cl 64% |
| 153 | 6.69 to 6.75 | 0.21 | 0.02 | 0.909 | Cl 56% |
| 154 | 6.83 to 6.93 | 0.17 | 0.02 | 0.905 | Br 46% |
| 155 | 6.94 to 7.02 | 0.20 | 0.03 | 0.903 | Br 55% |
| 156 | 7.05 to 7.10 | 0.27 | 0.01 | 0.900 | Br 41% |
| 157 | 7.09 to 7.21 | 0.22 | 0.01 | 0.898 | Br 59% |
| 158 | 7.23 to 7.29 | 0.22 | 0.05 | 0.895 | Br 46% |
| 159 | 7.28 to 7.34 | 0.27 | 0.02 | 0.893 | Cl 38% |
| 160 | 7.33 to 7.37 | 0.28 | 0.03 | 0.892 | Br 36% |
| 161 | 7.37 to 7.41 | 0.30 | 0.04 | 0.891 | Cl 43% |
| 162 | 7.39 to 7.44 | 0.23 | 0.03 | 0.890 | Br 43% |
| 163 | 7.43 to 7.47 | 0.27 | 0.03 | 0.890 | Cl 41% |
| 164 | 7.48 to 7.54 | 0.30 | 0.02 | 0.888 | Br 38% |
| 165 | 7.54 to 7.59 | 0.25 | 0.03 | 0.887 | Br 40% |
| 166 | 7.59 to 7.62 | 0.11 | 0.05 | 0.885 | Br 45% |
| 167 | 7.61 to 7.65 | 0.20 | 0.04 | 0.885 | Cl 37% |
| 168 | 7.66 to 7.71 | 0.09 | 0.05 | 0.883 | Br 44% |
| 169 | 7.70 to 7.76 | 0.05 | 0.05 | 0.882 | Cl 43% |
| 170 | 7.81 to 7.88 | 0.12 | 0.03 | 0.879 | Br 38% |
| 171 | 7.89 to 7.99 | 0.17 | 0.02 | 0.876 | Cl 57% |
| 172 | 8.03 to 8.16 | 0.11 | 0.01 | 0.871 | Cl 40% |
| 173 | 8.15 to 8.27 | 0.25 | 0.01 | 0.868 | Cl 65% |
| 174 | 8.26 to 8.31 | 0.39 | 0.01 | 0.866 | Cl 73% |

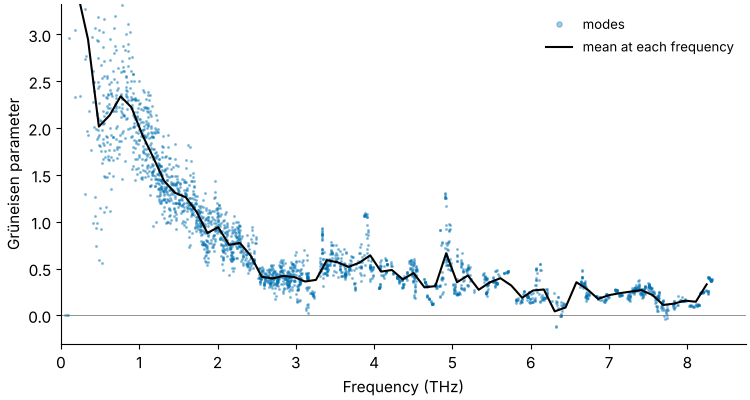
The volume Grüneisen parameters of 2,500 modes of S620 picked at random from the mesh, of which 15 lie outside the plot. A positive one softens as the crystal swells. Modes with a negative one hold 0.4% of the heat capacity at 300 K.

#### Expansion to first order

Warming at a fixed cell builds up a thermal pressure, positive in compression, whose slope with temperature is Σ c·γᵢ/V over the modes, where c is a mode's heat capacity. Letting the cell yield turns that into α = S·Σ c·γ/V. At 300 K, Cv = 2.8838 k per atom and V = 34.624 Å³ per atom, so Cv/V = 1.1499 MPa/K.

| Direction | γ, weighted by heat capacity | Thermal pressure's slope (MPa/K) | α (10⁻⁶/K) |
| --- | --- | --- | --- |
| xx | 0.704 | 0.810 | 7.21 |
| yy | 1.039 | 1.195 | 71.38 |
| zz | 0.868 | 0.999 | 27.04 |
| yz | −0.121 | −0.139 | −19.61 |
| xz | 0.174 | 0.200 | 47.67 |
| xy | −0.073 | −0.083 | 5.06 |

The first three add up to a volume coefficient of 105.6×10⁻⁶/K, and the shears are engineering strains. The tensor's principal values are −9.4, 41.5, 73.6×10⁻⁶/K. Zero-point motion alone swells the static cell by 0.51% in volume. The heat capacity at constant pressure adds T·V·α·C·α, which is 0.0978 k per atom at 300 K.

| T (K) | γ = αBV/Cv | α along a (10⁻⁶/K) | along b | along c | α volume | Volume over the static one (%) | Cp (J/(K mol of atoms)) |
| --- | --- | --- | --- | --- | --- | --- | --- |
| 30 | 1.482 | −0.75 | 43.59 | 23.27 | 61.00 | 0.601 | 8.189 |
| 40 | 1.322 | 0.43 | 51.70 | 25.48 | 72.08 | 0.668 | 10.857 |
| 50 | 1.216 | 1.41 | 57.01 | 26.99 | 79.70 | 0.744 | 13.068 |
| 75 | 1.064 | 3.37 | 64.02 | 29.34 | 90.87 | 0.959 | 17.084 |
| 100 | 0.987 | 4.68 | 67.14 | 30.66 | 96.57 | 1.194 | 19.608 |
| 125 | 0.945 | 5.52 | 68.77 | 31.46 | 99.81 | 1.440 | 21.222 |
| 150 | 0.920 | 6.07 | 69.71 | 31.96 | 101.79 | 1.692 | 22.295 |
| 200 | 0.893 | 6.70 | 70.71 | 32.53 | 103.95 | 2.207 | 23.580 |
| 250 | 0.880 | 7.02 | 71.19 | 32.81 | 105.03 | 2.730 | 24.311 |
| 300 | 0.873 | 7.20 | 71.45 | 32.98 | 105.63 | 3.257 | 24.790 |
| 350 | 0.868 | 7.31 | 71.62 | 33.08 | 106.01 | 3.786 | 25.141 |
| 400 | 0.865 | 7.39 | 71.73 | 33.15 | 106.25 | 4.317 | 25.421 |

Under 30 K the mesh is too coarse for the few modes that count. By 450 K the strain from warming has passed 1.7% in the mean or 3% in one direction, and a theory of first order gives no value.

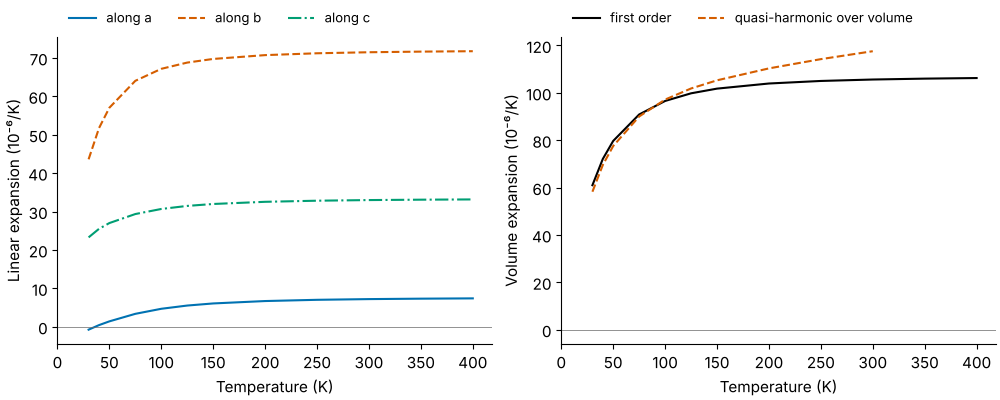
The coefficients of thermal expansion of S620, along the conventional cell's axes to first order (left) and of its volume (right). The first-order curves end before the strain from warming passes 1.7% in the mean or 3% in one direction. The quasi-harmonic curve ends where its least free energy leaves the volumes in the fit, or at 1,000 K.

#### The quasi-harmonic approximation over volume

At each of these volumes the cell's shape and the atoms were relaxed in the static potential, and the phonons were calculated again. Energies are in meV per atom, the static one being measured from the static minimum.

| Change (%) | Volume (Å³/atom) | Static energy | Static pressure (GPa) | Lowest mode (THz) | Mean (THz) | Phonons' free energy at 0 K | 300 K | 600 K | 900 K | In the fit |
| --- | --- | --- | --- | --- | --- | --- | --- | --- | --- | --- |
| −3.5 | 33.412 | 1.41 | 0.392 | 0.44i | 3.419 | 21.22 | −63.23 | −235.31 | −447.27 | no |
| −2.0 | 33.932 | 0.44 | 0.210 | 0.42i | 3.392 | 21.05 | −64.18 | −237.24 | −450.19 | yes |
| −1.0 | 34.278 | 0.11 | 0.100 | 0.40i | 3.375 | 20.94 | −64.84 | −238.56 | −452.19 | yes |
| 0.0 | 34.624 | 0.00 | 0.000 | 0.39i | 3.358 | 20.84 | −65.47 | −239.80 | −454.04 | yes |
| 1.0 | 34.970 | 0.10 | −0.090 | 0.38i | 3.341 | 20.74 | −66.09 | −241.02 | −455.86 | yes |
| 2.0 | 35.316 | 0.38 | −0.170 | 0.39i | 3.326 | 20.64 | −66.69 | −242.20 | −457.62 | yes |
| 3.5 | 35.836 | 1.10 | −0.265 | 0.38i | 3.305 | 20.51 | −67.57 | −243.93 | −460.20 | yes |
| 5.0 | 36.355 | 1.35 | −0.360 | 0.39i | 3.281 | 20.36 | −68.62 | −245.87 | −462.98 | no |
| 7.0 | 37.048 | 3.12 | −0.458 | 0.40i | 3.260 | 20.23 | −69.40 | −247.34 | −465.11 | no |
| 9.5 | 37.913 | 5.86 | −0.548 | 0.42i | 3.236 | 20.08 | −70.16 | −248.67 | −466.95 | no |

Modes that are imaginary or under 0.1 THz are left out of the sums, and take their entropy with them. So the fit uses the longest run of volumes round the static one in which a real lowest mode keeps a third of its frequency, the share that is left out changes by under 0.05%, the cell relaxed, and the results lie on smooth curves.

The static energy is fitted by a third-order Birch–Murnaghan curve, which gives the calculated pressures within 0.01 GPa, and the phonons' free energy by a parabola, which misses it at 300 K by at most 0.005 meV per atom. Their sum F is least at the equilibrium volume. There B = V·∂²F/∂V², α = (∂s/∂V)/B with s the entropy, and Cp = Cv + T·V·B·α².

| T (K) | Volume (Å³/atom) | B (GPa) | α volume (10⁻⁶/K) | The same to first order | Cp (J/(K mol of atoms)) |
| --- | --- | --- | --- | --- | --- |
| 0 | 34.7956 | 9.2 | 0.0 | 0.0 | 0.000 |
| 50 | 34.8732 | 9.0 | 77.6 | 79.7 | 13.082 |
| 75 | 34.9470 | 8.8 | 90.0 | 90.9 | 17.077 |
| 100 | 35.0293 | 8.6 | 97.2 | 96.6 | 19.581 |
| 125 | 35.1165 | 8.4 | 101.9 | 99.8 | 21.176 |
| 150 | 35.2079 | 8.2 | 105.3 | 101.8 | 22.230 |
| 200 | 35.3983 | 7.9 | 110.3 | 103.9 | 23.482 |
| 250 | 35.5978 | 7.5 | 114.2 | 105.0 | 24.182 |
| 300 | 35.8044 | 7.2 | 117.6 | 105.6 | 24.631 |

By 350 K the least free energy has left the volumes in the fit, and no value is given.

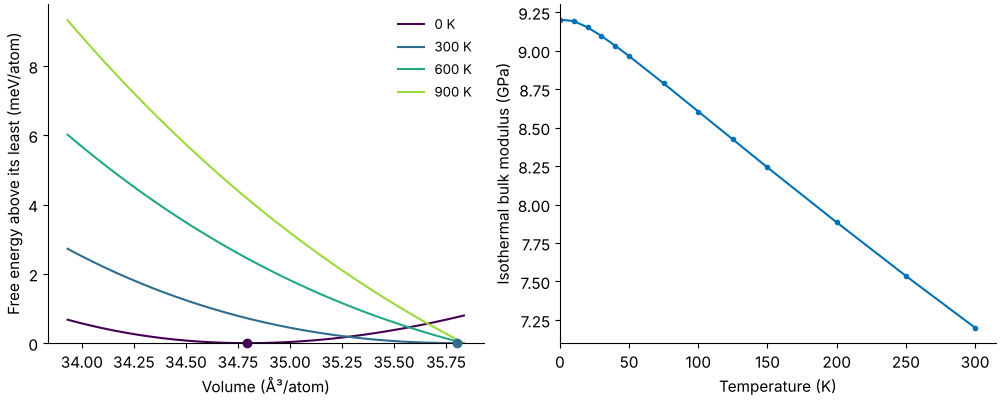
The fitted quasi-harmonic free energy of S620 against volume, each curve measured from its own lowest value, with a dot on each minimum that lies inside the range (left). The bulk modulus is the curvature at the minimum (right).

#### Error bars

A repeat of S620 in a supercell of 116 atoms had 0.58% of its interpolated modes imaginary beyond 0.3i THz, so it gives no value, and the results are sensitive to those settings.

The fit over volume was repeated without an outer volume.

| Fit | B (GPa) | α volume (10⁻⁶/K) |
| --- | --- | --- |
| All volumes | 7.20 | 117.59 |
| Without the smallest | 6.99 | 122.66 |

The potential was tested against r²SCAN+rVV10 in a cell of 58 atoms of S620, at rest and with every atom moved at random by about 0.06 Å along each axis, one way and then the opposite way. The part of the forces that changes sign is harmonic, and the part that keeps its sign is anharmonic.

| Part | DFT's rms force (eV/Å) | The potential's over DFT's, by least squares | Rms miss |
| --- | --- | --- | --- |
| Harmonic | 0.5533 | 1.01 | 6% |
| Anharmonic | 0.1596 | 1.01 | 4% |

Scaling each set of constants to match DFT gives a further row. The expansion goes as the cubic constants over the square of the harmonic ones, γ as their plain ratio, B as the harmonic ones, and the entropy as −1.5R times their logarithm.

| Value | Source | Arithmetic | Change |
| --- | --- | --- | --- |
| Volume expansion, first order (10⁻⁶/K) | the two theories | 117.59 − 105.63 | 11.96 |
| Volume expansion, first order (10⁻⁶/K) | the potential against DFT | 105.63 × (1.01²/1.01 − 1) | 1.06 |
| Volume expansion, quasi-harmonic over volume (10⁻⁶/K) | the two theories | 105.63 − 117.59 | −11.96 |
| Volume expansion, quasi-harmonic over volume (10⁻⁶/K) | the fit's range | 122.66 − 117.59 | 5.07 |
| Volume expansion, quasi-harmonic over volume (10⁻⁶/K) | the potential against DFT | 117.59 × (1.01²/1.01 − 1) | 1.18 |
| Grüneisen parameter, αBV/Cv | the two theories | 11.96 × 0.0083, which is BV/Cv in 10⁶ K | 0.10 |
| Grüneisen parameter, αBV/Cv | the potential against DFT | 0.87 × (1.01/1.01 − 1) | 0.00 |
| Cp (J/(K mol of atoms)) | the expansion's bar | 2 × 12.01/124.44 × 0.81, which is Cp − Cv; 124.44 is the sum of the principal expansions without their signs | 0.16 |
| Vibrational entropy (J/(K mol of atoms)) | the potential against DFT | 1.5R × ln 1.01 | 0.12 |
| Static bulk modulus (GPa) | the potential against DFT | 9.50 × (1/1.01 − 1) | −0.09 |
| Bulk modulus, quasi-harmonic over volume (GPa) | the fit's range | 6.99 − 7.20 | −0.21 |
| Bulk modulus, quasi-harmonic over volume (GPa) | the potential against DFT | 7.20 × (1/1.01 − 1) | −0.07 |

A value's bar is the root of the sum of the squares of its changes, and at least one in the last place that is printed.

### The polymorph's values

| At 300 K | Value | Error bar | The bar covers |
| --- | --- | --- | --- |
| Volume expansion, first order (10⁻⁶/K) | 105.6 | ±12.0 | the two theories; the potential against DFT |
| Volume expansion, quasi-harmonic over volume (10⁻⁶/K) | 117.6 | ±13.0 | the two theories; the fit's range; the potential against DFT |
| Grüneisen parameter, αBV/Cv | 0.87 | ±0.10 | the two theories; the potential against DFT |
| Cp (J/(K mol of atoms)) | 24.79 | ±0.16 | the expansion's bar |
| Vibrational entropy (J/(K mol of atoms)) | 46.70 | ±0.12 | the potential against DFT |
| Static bulk modulus (GPa) | 9.5 | ±0.1 | the potential against DFT |
| Bulk modulus, quasi-harmonic over volume (GPa) | 7.2 | ±0.2 | the fit's range; the potential against DFT |
| Cp (J/(g K)) | 0.287 | ±0.002 | the expansion's bar |
| Debye temperature of the hot limit, from the mean square frequency (K) | 249 | not calculated | nothing |

The linear expansion of S620 at 300 K, to first order and in 10⁻⁶/K, is:

| Run | Along a | Along b | Along c | Least principal value | Middle | Greatest |
| --- | --- | --- | --- | --- | --- | --- |
| Main | 7.2 | 71.5 | 33.0 | −9.4 | 41.5 | 73.6 |

As a test, six supercells were drawn from the harmonic phonons' own distribution of displacements, with zero-point motion. This is the rms force that the harmonic constants miss in them, as a share of the whole, at the first of 100, 300 and 600 K where it passes 40%. A large share need not shift an element's mean frequency much.

| T (K) | All atoms of S620 | Cl | K | Br | Te | Er |
| --- | --- | --- | --- | --- | --- | --- |
| 100 | 20% | 19% | 54% | 20% | 17% | 19% |
| 600 | 58% | 54% | 93% | 61% | 44% | 38% |

No bar covers anharmonicity beyond the quasi-harmonic level or the functional's error. The test against DFT enters only as overall ratios of the forces in a fixed cell, and strains nothing, so the potential's error can be far over these bars, most of all in the bulk modulus. A repeat of S620 in a supercell of 116 atoms had 0.58% of its interpolated modes imaginary beyond 0.3i THz, so it gives no value, and the results are sensitive to those settings. With the force constants interpolated between the supercell's own wave vectors, S620 has imaginary modes down to 0.42i THz, which are left out of any sum that meets them. At q = (1/2, 1/2, 1/2) in the conventional cell's reciprocal axes, interpolation gives 0.40i THz, and a supercell that holds that wave vector gives 0.34i THz. So the structure may distort when cold, and values that hang on the lowest modes are unsure. In S620 58% of the rms force at 600 K isn't harmonic, so its values at that temperature and above are rough. For K in S620 54% of the rms force isn't harmonic at 100 K, so that element's motion is rough from there. No separate long-range electric term is added to the phonons, so the splitting of longitudinal from transverse optical modes is missing at Γ and rough near it. Values above room temperature assume that the phase survives.

## Inelastic neutron scattering of polymorph S620

The phonons here are calculated in the learned interatomic potential that was used for the structure search.

A neutron that creates a phonon loses that phonon's energy, so the scattering at each momentum transfer Q maps the spectrum. For one mode of angular frequency ω and eigenvector e, the strength is |Σ b·exp(−Q·U·Q/2)·(Q·e)/√m|²·(n + 1)·ħ/(2ω). Σ runs over the primitive cell's N atoms, b is the natural element's coherent scattering length in pymatgen's table, U the atom's mean square displacement, m its mass and n the mode's occupation. The dynamical matrix is taken at Q with the atoms' positions in its phases, so e already holds the phase factor through which the atoms interfere. S(Q, E) is the sum of the strengths in an energy bin, averaged over the directions of Q, and divided by N and by the bin's width. Modes under 0.1 THz are left out.

### Polymorph S620

The phonons are the learned potential's, from a supercell of 232 atoms. In each of 40 shells of Q, 0.25 1/Å thick, 100 vectors were drawn at random. The table gives S(Q, E) in thousandths of fm² per meV and atom, averaged over ranges of Q in 1/Å. Empty rows are skipped. Below the optical modes the scattering comes from few of the vectors, and is the least sure. Warming fills the low modes, but its thermal factor also weakens every one-phonon line, so the warm spectrum can lie under the cold one at high energies.

| Energy (meV) | 20 K, Q 0 to 2 | 20 K, Q 2 to 4 | 20 K, Q 4 to 6 | 20 K, Q 6 to 8 | 20 K, Q 8 to 10 | 300 K, Q 2 to 10 |
| --- | --- | --- | --- | --- | --- | --- |
| 0.0 to 0.9 | 10.5 | 139.3 | 402.3 | 485.9 | 861.5 | 1088.5 |
| 0.9 to 1.8 | 24.1 | 264.7 | 602.5 | 996.0 | 1431.3 | 1486.8 |
| 1.8 to 2.7 | 23.5 | 258.7 | 602.7 | 956.7 | 1385.8 | 1238.3 |
| 2.7 to 3.6 | 21.0 | 204.9 | 453.3 | 772.5 | 1086.8 | 813.5 |
| 3.6 to 4.5 | 18.6 | 164.9 | 403.7 | 676.3 | 938.9 | 589.1 |
| 4.5 to 5.4 | 16.4 | 145.6 | 359.8 | 596.5 | 816.5 | 455.1 |
| 5.4 to 6.3 | 14.5 | 124.3 | 302.7 | 506.3 | 702.5 | 335.4 |
| 6.3 to 7.2 | 12.2 | 95.8 | 240.5 | 399.1 | 561.5 | 235.9 |
| 7.2 to 8.0 | 11.1 | 90.8 | 226.9 | 382.9 | 521.1 | 207.0 |
| 8.0 to 8.9 | 10.2 | 78.4 | 200.7 | 335.7 | 455.3 | 160.4 |
| 8.9 to 9.8 | 9.1 | 65.3 | 167.1 | 274.0 | 385.4 | 126.8 |
| 9.8 to 10.7 | 7.8 | 58.3 | 146.1 | 243.7 | 336.1 | 101.3 |
| 10.7 to 11.6 | 8.6 | 67.2 | 170.7 | 291.8 | 397.1 | 115.6 |
| 11.6 to 12.5 | 8.4 | 61.4 | 154.0 | 265.1 | 362.7 | 98.3 |
| 12.5 to 13.4 | 5.7 | 42.5 | 106.6 | 180.0 | 248.2 | 67.5 |
| 13.4 to 14.3 | 8.1 | 52.6 | 132.2 | 226.6 | 306.3 | 83.2 |
| 14.3 to 15.2 | 3.5 | 22.5 | 56.5 | 98.0 | 135.9 | 32.4 |
| 15.2 to 16.1 | 3.6 | 22.7 | 53.6 | 95.5 | 129.5 | 31.5 |
| 16.1 to 17.0 | 3.0 | 18.5 | 44.6 | 79.5 | 112.6 | 26.3 |
| 17.0 to 17.9 | 1.5 | 9.1 | 25.8 | 45.0 | 66.2 | 16.3 |
| 17.9 to 18.8 | 3.6 | 21.6 | 52.8 | 96.3 | 135.8 | 32.9 |
| 18.8 to 19.7 | 1.5 | 9.1 | 23.5 | 41.0 | 61.1 | 12.7 |
| 19.7 to 20.6 | 4.0 | 20.6 | 51.4 | 88.5 | 128.2 | 27.7 |
| 20.6 to 21.5 | 3.0 | 16.3 | 42.2 | 74.2 | 105.0 | 21.5 |
| 21.5 to 22.4 | 1.3 | 7.2 | 18.0 | 31.0 | 45.8 | 9.8 |
| 22.4 to 23.2 | 1.9 | 8.9 | 22.1 | 39.4 | 60.1 | 13.8 |
| 23.2 to 24.1 | 0.5 | 2.5 | 6.4 | 11.1 | 17.1 | 3.3 |
| 24.1 to 25.0 | 1.7 | 9.4 | 22.9 | 41.0 | 55.9 | 12.0 |
| 25.0 to 25.9 | 2.7 | 16.0 | 41.2 | 73.4 | 100.4 | 23.0 |
| 25.9 to 26.8 | 1.3 | 7.7 | 19.8 | 36.4 | 51.4 | 10.5 |
| 26.8 to 27.7 | 2.4 | 15.7 | 37.9 | 68.8 | 105.1 | 21.7 |
| 27.7 to 28.6 | 2.0 | 11.0 | 27.0 | 46.2 | 69.1 | 14.2 |
| 28.6 to 29.5 | 1.6 | 8.0 | 20.6 | 38.6 | 53.4 | 10.1 |
| 29.5 to 30.4 | 2.4 | 11.9 | 32.1 | 58.1 | 80.1 | 15.8 |
| 30.4 to 31.3 | 4.4 | 22.6 | 57.3 | 100.0 | 146.6 | 28.8 |
| 31.3 to 32.2 | 3.5 | 17.4 | 44.5 | 80.0 | 114.3 | 22.5 |
| 32.2 to 33.1 | 1.8 | 9.5 | 24.7 | 44.1 | 62.1 | 12.1 |
| 33.1 to 34.0 | 1.3 | 7.3 | 19.1 | 33.2 | 47.9 | 8.1 |
| 34.0 to 34.9 | 1.7 | 9.5 | 24.7 | 45.9 | 61.5 | 10.7 |

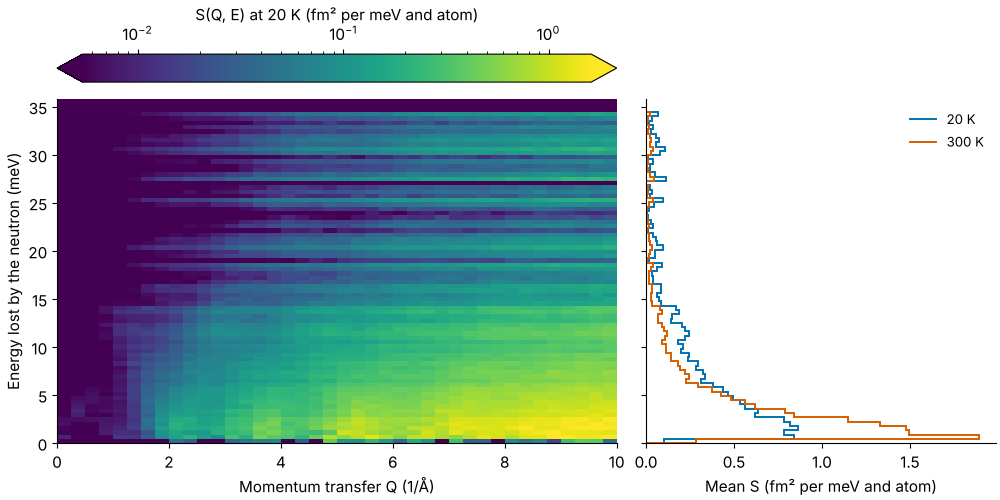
The coherent one-phonon scattering by a powder of S620 at 20 K (left, on a logarithmic scale), and its mean over Q from 2 to 10 1/Å at two temperatures (right). The speckle comes from sampling 100 vectors in each shell of Q.

These are the peaks of the mean spectrum at 20 K. A peak is a bin, 0.45 meV wide, that stands over three combined standard errors above the dip between it and any higher one. The search starts after the first bin that lies wholly above 0.1 THz, and at most the ten highest are listed. The spectrum is highest at 1.6 meV, with S = 0.8632 ±0.0141, but that bin doesn't pass this test, so the table omits it.

| Energy (meV) | THz | S (fm² per meV and atom) | Standard error of S over ten batches of directions |
| --- | --- | --- | --- |
| 6.9 | 1.68 | 0.3358 | ±0.0036 |
| 10.1 | 2.43 | 0.2119 | ±0.0019 |
| 11.4 | 2.76 | 0.2439 | ±0.0027 |
| 13.6 | 3.30 | 0.1890 | ±0.0034 |
| 15.9 | 3.84 | 0.0870 | ±0.0011 |
| 18.6 | 4.49 | 0.0917 | ±0.0008 |
| 20.3 | 4.92 | 0.0943 | ±0.0011 |
| 25.3 | 6.11 | 0.0956 | ±0.0021 |
| 27.5 | 6.65 | 0.1138 | ±0.0015 |
| 30.6 | 7.40 | 0.1063 | ±0.0008 |

### Limits

As a test, six supercells were drawn from the harmonic phonons' own distribution of displacements, with zero-point motion. This is the rms force that the harmonic constants miss in them, as a share of the whole, at the first of 100, 300 and 600 K where it passes 40%. A large share need not shift an element's mean frequency much.

| T (K) | All atoms of S620 | Cl | K | Br | Te | Er |
| --- | --- | --- | --- | --- | --- | --- |
| 100 | 20% | 19% | 54% | 20% | 17% | 19% |
| 600 | 58% | 54% | 93% | 61% | 44% | 38% |

The bars cover the sampling alone. Incoherent scattering, absorption, scattering by several phonons and the modes' widths are left out, as is which Q and E an instrument can reach. With the force constants interpolated between the supercell's own wave vectors, S620 has imaginary modes down to 0.42i THz, which are left out of any sum that meets them. At q = (1/2, 1/2, 1/2) in the conventional cell's reciprocal axes, interpolation gives 0.40i THz, and a supercell that holds that wave vector gives 0.34i THz. So the structure may distort when cold, and values that hang on the lowest modes are unsure. In S620 58% of the rms force at 600 K isn't harmonic, so its values at that temperature and above are rough. For K in S620 54% of the rms force isn't harmonic at 100 K, so that element's motion is rough from there. No separate long-range electric term is added to the phonons, so the splitting of longitudinal from transverse optical modes is missing at Γ and rough near it.

## Powder patterns and thermal motion of polymorph S620

DFT here is VASP in r²SCAN+rVV10.

The phonons here are calculated in the learned interatomic potential that was used for the structure search.

A powder pattern is how a laboratory would recognise the phase. The lines' places follow from the cell by Bragg's law, λ = 2d sin θ, and their strengths from the structure factor F = Σ f·exp(−2π² g·U·g)·exp(2πi g·r), summed over the atoms. Here g is the reciprocal vector of length 1/d, r an atom's place, U its tensor of mean square displacements, and f its scattering strength. For X-rays f starts at the atomic number and falls with sin θ/λ, and for neutrons it's a fixed length, which doesn't grow with the atomic number. Both come from standard tables for neutral, natural atoms. The wavelength is set to λ = 1.5406 Å (copper Kα₁) throughout.

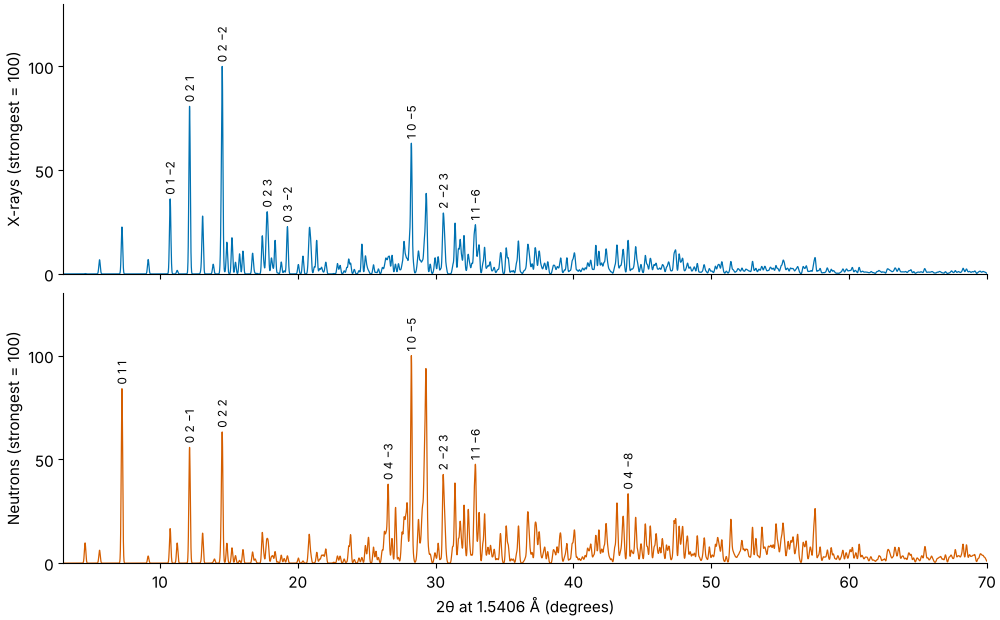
The calculated powder pattern of S620, for X-rays (top) and neutrons (bottom). Lines are given a full width of 0.12°, and some strong peaks are labelled, in the conventional cell of S620, by the reflection that adds the most at their top.

### Polymorph S620

DFT's static cell, in P1, has a = 6.883, b = 15.404 and c = 19.352 Å, with α = 89.2°, β = 81.9° and γ = 86.7°. The thermal strain comes from the learned potential's phonons in twelve strained cells. To first order it is the elastic compliance times Σ E·γ/V, where E is a mode's energy with its zero-point part, γ its Grüneisen tensor and V the volume. At 300 K that gives 0.24%, 2.18% and 1.01% along a, b and c. The cell then has a = 6.900, b = 15.740 and c = 19.549 Å, with α = 89.5°, β = 81.1° and γ = 86.6°, which is 3.3% larger in volume. The fractional coordinates are left as DFT's.

#### Thermal motion

An atom of mass m has U = Σ E·e·e*/(m·ω²), averaged over the mesh's wave vectors and summed over the branches, where E is a mode's energy with its zero-point part and e the atom's part of its eigenvector. These come from the learned potential's harmonic phonons, on a mesh of 12×6×4. A finite mesh misses a little of the longest waves' motion. At 300 K the distinct sites have the following, in Å², with B = 8π²U for the mean.

| Element and Wyckoff letter | x | y | z | Least U | Middle | Greatest | Mean U | B |
| --- | --- | --- | --- | --- | --- | --- | --- | --- |
| Cl a | 0.9210 | 0.8887 | 0.2119 | 0.0239 | 0.0508 | 0.0679 | 0.0475 | 3.75 |
| Cl a | 0.3565 | 0.5939 | 0.6957 | 0.0227 | 0.0473 | 0.0852 | 0.0517 | 4.08 |
| Cl a | 0.4405 | 0.4474 | 0.5473 | 0.0234 | 0.0355 | 0.0587 | 0.0392 | 3.10 |
| Cl a | 0.9840 | 0.0296 | 0.0605 | 0.0253 | 0.0316 | 0.0471 | 0.0347 | 2.74 |
| Cl a | 0.3297 | 0.5225 | 0.3719 | 0.0254 | 0.0313 | 0.0665 | 0.0411 | 3.24 |
| Cl a | 0.0768 | 0.2028 | 0.8766 | 0.0299 | 0.0520 | 0.0773 | 0.0531 | 4.19 |
| Cl a | 0.8988 | 0.4998 | 0.6164 | 0.0215 | 0.0299 | 0.0663 | 0.0392 | 3.10 |
| Cl a | 0.8222 | 0.5939 | 0.4581 | 0.0225 | 0.0264 | 0.0644 | 0.0377 | 2.98 |
| K a | 0.3759 | 0.4997 | 0.8303 | 0.0380 | 0.0640 | 0.0851 | 0.0624 | 4.92 |
| K a | 0.9242 | 0.0074 | 0.3336 | 0.0434 | 0.0546 | 0.2234 | 0.1071 | 8.46 |
| Br a | 0.6803 | 0.1414 | 0.2139 | 0.0252 | 0.0639 | 0.1338 | 0.0743 | 5.87 |
| Br a | 0.6456 | 0.7740 | 0.8064 | 0.0277 | 0.0580 | 0.0725 | 0.0527 | 4.16 |
| Br a | 0.2150 | 0.7574 | 0.3412 | 0.0299 | 0.0465 | 0.0592 | 0.0452 | 3.57 |
| Br a | 0.1520 | 0.3580 | 0.7246 | 0.0276 | 0.0674 | 0.0943 | 0.0631 | 4.98 |
| Br a | 0.5118 | 0.0437 | 0.7791 | 0.0301 | 0.0322 | 0.0768 | 0.0464 | 3.66 |
| Br a | 0.9625 | 0.4547 | 0.2652 | 0.0249 | 0.0357 | 0.0954 | 0.0520 | 4.11 |
| Br a | 0.9295 | 0.9610 | 0.8762 | 0.0280 | 0.0315 | 0.0530 | 0.0375 | 2.96 |
| Br a | 0.6868 | 0.8228 | 0.3958 | 0.0296 | 0.0433 | 0.0617 | 0.0448 | 3.54 |
| Br a | 0.1234 | 0.7049 | 0.8577 | 0.0314 | 0.0527 | 0.0776 | 0.0539 | 4.26 |
| Br a | 0.9905 | 0.2965 | 0.1086 | 0.0365 | 0.0798 | 0.1329 | 0.0831 | 6.56 |
| Br a | 0.5170 | 0.2061 | 0.6234 | 0.0397 | 0.0548 | 0.0694 | 0.0546 | 4.31 |
| Br a | 0.4408 | 0.9646 | 0.6048 | 0.0309 | 0.0519 | 0.0899 | 0.0576 | 4.55 |
| Br a | 0.6927 | 0.0928 | 0.4662 | 0.0301 | 0.0611 | 0.0753 | 0.0555 | 4.38 |
| Br a | 0.1325 | 0.4369 | 0.9678 | 0.0299 | 0.0536 | 0.2004 | 0.0946 | 7.47 |
| Br a | 0.7877 | 0.5583 | 0.0980 | 0.0334 | 0.0627 | 0.1303 | 0.0755 | 5.96 |
| Br a | 0.8411 | 0.5282 | 0.8096 | 0.0312 | 0.0395 | 0.0724 | 0.0477 | 3.77 |
| Br a | 0.3934 | 0.9903 | 0.3213 | 0.0282 | 0.0384 | 0.0909 | 0.0525 | 4.15 |
| Br a | 0.0179 | 0.1199 | 0.7036 | 0.0323 | 0.0394 | 0.0674 | 0.0464 | 3.66 |
| Br a | 0.4794 | 0.3792 | 0.1946 | 0.0293 | 0.0396 | 0.0860 | 0.0516 | 4.08 |
| Br a | 0.1787 | 0.1322 | 0.4914 | 0.0259 | 0.0392 | 0.0786 | 0.0479 | 3.78 |
| Br a | 0.6330 | 0.3993 | 0.9717 | 0.0336 | 0.0450 | 0.0656 | 0.0481 | 3.80 |
| Br a | 0.4663 | 0.6301 | 0.9677 | 0.0396 | 0.0493 | 0.0920 | 0.0603 | 4.76 |
| Br a | 0.0591 | 0.9050 | 0.4969 | 0.0339 | 0.0589 | 0.0883 | 0.0603 | 4.76 |
| Br a | 0.7586 | 0.7377 | 0.6178 | 0.0351 | 0.0495 | 0.0608 | 0.0485 | 3.83 |
| Br a | 0.3813 | 0.7512 | 0.1515 | 0.0297 | 0.0373 | 0.0662 | 0.0444 | 3.51 |
| Br a | 0.5780 | 0.2943 | 0.3720 | 0.0250 | 0.0444 | 0.0833 | 0.0509 | 4.02 |
| Br a | 0.3950 | 0.8800 | 0.9656 | 0.0210 | 0.0269 | 0.0503 | 0.0327 | 2.58 |
| Br a | 0.4490 | 0.9901 | 0.1309 | 0.0201 | 0.0316 | 0.0682 | 0.0399 | 3.15 |
| Br a | 0.1221 | 0.2121 | 0.2896 | 0.0261 | 0.0343 | 0.0700 | 0.0435 | 3.43 |
| Br a | 0.6111 | 0.2845 | 0.8032 | 0.0286 | 0.0371 | 0.0697 | 0.0451 | 3.56 |
| Br a | 0.7135 | 0.6577 | 0.2679 | 0.0273 | 0.0466 | 0.0787 | 0.0509 | 4.02 |
| Br a | 0.1254 | 0.8384 | 0.7017 | 0.0302 | 0.0645 | 0.1001 | 0.0649 | 5.13 |
| Br a | 0.5720 | 0.1314 | 0.9689 | 0.0297 | 0.0398 | 0.0749 | 0.0481 | 3.80 |
| Br a | 0.0317 | 0.3554 | 0.4585 | 0.0262 | 0.0431 | 0.0525 | 0.0406 | 3.20 |
| Br a | 0.2910 | 0.6747 | 0.5206 | 0.0225 | 0.0337 | 0.0480 | 0.0347 | 2.74 |
| Br a | 0.8830 | 0.8041 | 0.0349 | 0.0245 | 0.0326 | 0.0481 | 0.0351 | 2.77 |
| Te a | 0.3188 | 0.2090 | 0.7423 | 0.0290 | 0.0352 | 0.0409 | 0.0350 | 2.77 |
| Te a | 0.8061 | 0.2903 | 0.2304 | 0.0258 | 0.0371 | 0.0442 | 0.0357 | 2.82 |
| Te a | 0.9569 | 0.7045 | 0.7464 | 0.0255 | 0.0340 | 0.0394 | 0.0329 | 2.60 |
| Te a | 0.5327 | 0.8047 | 0.2807 | 0.0272 | 0.0286 | 0.0404 | 0.0321 | 2.53 |
| Te a | 0.3828 | 0.9918 | 0.4797 | 0.0272 | 0.0366 | 0.0417 | 0.0352 | 2.78 |
| Te a | 0.8057 | 0.5386 | 0.9681 | 0.0321 | 0.0376 | 0.0583 | 0.0427 | 3.37 |
| Er a | 0.7957 | 0.1234 | 0.8396 | 0.0270 | 0.0335 | 0.0417 | 0.0341 | 2.69 |
| Er a | 0.2537 | 0.3725 | 0.3297 | 0.0249 | 0.0293 | 0.0418 | 0.0320 | 2.53 |
| Er a | 0.5923 | 0.5919 | 0.5813 | 0.0199 | 0.0258 | 0.0385 | 0.0280 | 2.21 |
| Er a | 0.1612 | 0.8840 | 0.0982 | 0.0218 | 0.0229 | 0.0360 | 0.0269 | 2.12 |
| Er a | 0.7007 | 0.9646 | 0.0066 | 0.0229 | 0.0282 | 0.0347 | 0.0286 | 2.26 |
| Er a | 0.1340 | 0.5181 | 0.4989 | 0.0215 | 0.0301 | 0.0325 | 0.0280 | 2.21 |

| T (K) | Mean U of Cl | Mean U of K | Mean U of Br | Mean U of Te | Mean U of Er |
| --- | --- | --- | --- | --- | --- |
| 0 | 0.0046 | 0.0064 | 0.0036 | 0.0020 | 0.0018 |
| 100 | 0.0153 | 0.0291 | 0.0179 | 0.0121 | 0.0101 |
| 200 | 0.0290 | 0.0568 | 0.0350 | 0.0238 | 0.0198 |
| 300 | 0.0430 | 0.0847 | 0.0524 | 0.0356 | 0.0296 |
| 400 | 0.0572 | 0.1128 | 0.0697 | 0.0474 | 0.0394 |
| 600 | 0.0855 | 0.1690 | 0.1045 | 0.0711 | 0.0591 |
| 900 | 0.1281 | 0.2533 | 0.1566 | 0.1065 | 0.0886 |

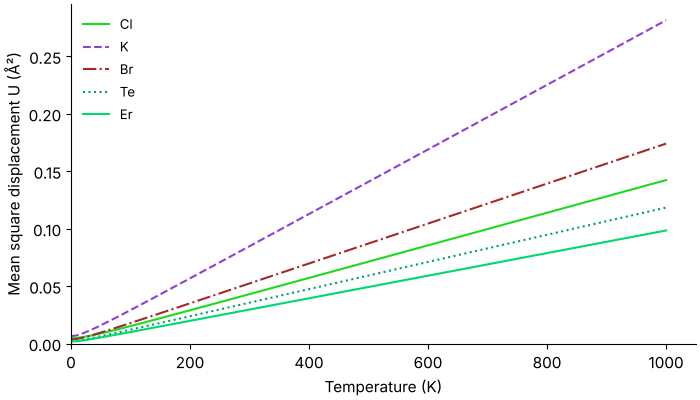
The harmonic mean square displacement along one direction in S620, averaged over directions and over each element's atoms. What remains at 0 K is zero-point motion.

#### The strongest X-ray line, worked through

For 1 0 −5, d = 3.1569 Å, so 2θ = 28.25° and sin θ/λ = 0.1584 per Å. Each element's sum is over its atoms in the calculated cell of 58, and holds their phases and thermal factors.

| Element | f (electrons) | Sum, real part | Imaginary part |
| --- | --- | --- | --- |
| Cl | 13.32 | −1.115 | −4.798 |
| K | 14.99 | 0.111 | 1.809 |
| Br | 29.69 | −16.238 | −13.843 |
| Te | 44.29 | 1.377 | −0.013 |
| Er | 59.99 | −3.391 | −4.368 |

Adding f times each sum gives |F| = 954.6 electrons. The line's strength is |F|² times the number of equivalent reflections, 2, times the Lorentz and polarisation factor (1 + cos²2θ)/(sin²θ·cos θ) = 30.8. Neutrons have the same form without the factor 1 + cos²2θ.

#### Lines

From 2θ = 3.1° to 70°, 714 distinct reflections reach 1% of the strongest for X-rays or for neutrons. These are the 150 strongest. Reflections that overlap are listed apart.

| h k l | d (Å) | 2θ (°) | Equivalents | X-ray F (electrons) | X-ray strength (strongest = 100) | Neutron F (fm) | Neutron strength (strongest = 100) |
| --- | --- | --- | --- | --- | --- | --- | --- |
| 0 0 1 | 19.3145 | 4.57 | 2 | 8.4 | 0.3 | 11.4 | 10.0 |
| 0 1 0 | 15.7128 | 5.62 | 2 | 61.9 | 11.3 | 11.2 | 6.4 |
| 0 1 1 | 12.1896 | 7.25 | 2 | 81.6 | 11.8 | 40.5 | 50.2 |
| 0 1 −1 | 12.1881 | 7.25 | 2 | 120.3 | 25.7 | 34.2 | 35.8 |
| 0 0 2 | 9.6573 | 9.15 | 2 | 101.9 | 11.5 | 13.5 | 3.5 |
| 0 1 2 | 8.2280 | 10.74 | 2 | 182.5 | 26.8 | 18.3 | 4.7 |
| 0 1 −2 | 8.2271 | 10.74 | 2 | 203.3 | 33.2 | 29.7 | 12.3 |
| 0 2 0 | 7.8564 | 11.25 | 2 | 62.1 | 2.8 | 27.9 | 9.9 |
| 0 2 1 | 7.2777 | 12.15 | 2 | 351.8 | 77.5 | 42.1 | 19.4 |
| 0 2 −1 | 7.2771 | 12.15 | 2 | 300.5 | 56.5 | 58.8 | 37.8 |
| 1 0 1 | 6.7536 | 13.10 | 2 | 292.2 | 45.9 | 39.5 | 14.7 |
| 1 1 0 | 6.3810 | 13.87 | 2 | 127.0 | 7.7 | 6.5 | 0.4 |
| 1 0 −1 | 6.1292 | 14.44 | 2 | 222.3 | 21.8 | 34.6 | 9.3 |
| 0 2 2 | 6.0948 | 14.52 | 2 | 420.4 | 77.1 | 69.8 | 37.5 |
| 0 2 −2 | 6.0940 | 14.52 | 2 | 422.9 | 78.0 | 55.6 | 23.8 |
| 0 1 −3 | 5.9572 | 14.86 | 2 | 216.6 | 19.5 | 34.6 | 8.8 |
| 1 1 −1 | 5.8135 | 15.23 | 2 | 270.4 | 28.9 | 32.8 | 7.6 |
| 1 1 2 | 5.7179 | 15.48 | 2 | 156.4 | 9.4 | 23.4 | 3.7 |
| −1 1 1 | 5.6121 | 15.78 | 2 | 209.0 | 16.1 | 14.4 | 1.4 |
| 1 −1 2 | 5.5255 | 16.03 | 2 | 226.2 | 18.2 | 32.5 | 6.7 |
| 1 2 0 | 5.2978 | 16.72 | 2 | 218.5 | 15.6 | 30.3 | 5.3 |
| 1 0 3 | 5.0849 | 17.43 | 2 | 313.4 | 29.5 | 52.1 | 14.6 |
| 1 −2 0 | 5.0028 | 17.71 | 2 | 229.2 | 15.3 | 31.1 | 5.0 |
| 1 1 −2 | 5.0014 | 17.72 | 2 | 174.3 | 8.8 | 22.5 | 2.6 |
| 1 −2 1 | 4.9819 | 17.79 | 2 | 197.3 | 11.2 | 27.4 | 3.9 |
| 0 2 3 | 4.9800 | 17.80 | 2 | 233.6 | 15.7 | 21.4 | 2.4 |
| 0 2 −3 | 4.9794 | 17.80 | 2 | 191.0 | 10.5 | 15.3 | 1.2 |
| 1 2 −1 | 4.9594 | 17.87 | 2 | 220.3 | 13.8 | 38.5 | 7.6 |
| 1 2 2 | 4.8997 | 18.09 | 2 | 187.9 | 9.8 | 22.7 | 2.6 |
| 0 0 4 | 4.8286 | 18.36 | 2 | 315.1 | 26.8 | 34.3 | 5.7 |
| −1 2 1 | 4.7150 | 18.81 | 2 | 192.6 | 9.5 | 29.1 | 3.9 |
| 0 1 −4 | 4.6154 | 19.21 | 2 | 178.1 | 7.8 | 11.6 | 0.6 |
| 0 3 2 | 4.6043 | 19.26 | 2 | 241.6 | 14.3 | 15.1 | 1.0 |
| 0 3 −2 | 4.6038 | 19.26 | 2 | 262.5 | 16.8 | 20.2 | 1.8 |
| 1 2 −2 | 4.4260 | 20.05 | 2 | 182.8 | 7.5 | 24.8 | 2.5 |
| 1 0 −3 | 4.3537 | 20.38 | 2 | 196.1 | 8.4 | 13.3 | 0.7 |
| 1 3 0 | 4.2718 | 20.78 | 2 | 182.7 | 7.0 | 32.8 | 4.1 |
| 1 3 1 | 4.2590 | 20.84 | 2 | 321.7 | 21.5 | 52.2 | 10.3 |
| −1 2 2 | 4.2498 | 20.89 | 2 | 240.4 | 11.9 | 18.7 | 1.3 |
| 1 1 −3 | 4.2360 | 20.95 | 2 | 298.2 | 18.3 | 29.8 | 3.3 |
| −1 1 3 | 4.1563 | 21.36 | 2 | 289.2 | 16.5 | 21.3 | 1.6 |
| 1 1 4 | 4.1502 | 21.39 | 2 | 242.7 | 11.6 | 33.0 | 3.9 |
| 1 −3 1 | 4.0283 | 22.05 | 2 | 204.9 | 7.8 | 40.6 | 5.6 |
| −1 3 1 | 3.8833 | 22.88 | 2 | 218.8 | 8.2 | 33.3 | 3.5 |
| 0 1 5 | 3.7513 | 23.70 | 2 | 226.0 | 8.1 | 34.7 | 3.6 |
| 1 3 3 | 3.7300 | 23.84 | 2 | 230.1 | 8.3 | 68.7 | 13.8 |
| 1 0 5 | 3.6068 | 24.66 | 2 | 307.2 | 13.8 | 20.7 | 1.2 |
| 1 −3 3 | 3.5719 | 24.91 | 2 | 309.8 | 13.7 | 56.2 | 8.5 |
| 1 1 5 | 3.5392 | 25.14 | 2 | 125.2 | 2.2 | 66.3 | 11.6 |
| 1 4 −1 | 3.3884 | 26.28 | 2 | 178.2 | 4.1 | 74.9 | 13.6 |
| 2 0 2 | 3.3768 | 26.37 | 2 | 256.9 | 8.4 | 54.9 | 7.3 |
| 1 3 4 | 3.3654 | 26.46 | 2 | 230.1 | 6.7 | 30.2 | 2.2 |
| 0 4 3 | 3.3535 | 26.56 | 2 | 232.0 | 6.7 | 85.1 | 17.2 |
| 0 4 −3 | 3.3531 | 26.56 | 2 | 176.6 | 3.9 | 91.3 | 19.8 |
| 2 1 2 | 3.3411 | 26.66 | 2 | 311.0 | 12.0 | 48.1 | 5.5 |
| 1 −4 0 | 3.3200 | 26.83 | 2 | 253.8 | 7.9 | 48.9 | 5.6 |
| −1 3 3 | 3.2889 | 27.09 | 2 | 180.6 | 3.9 | 80.4 | 14.8 |
| 2 −1 0 | 3.2866 | 27.11 | 2 | 148.2 | 2.6 | 73.2 | 12.2 |
| 2 −1 2 | 3.2631 | 27.31 | 2 | 260.4 | 8.0 | 31.4 | 2.2 |
| −1 4 1 | 3.2317 | 27.58 | 2 | 223.5 | 5.8 | 71.5 | 11.3 |
| 0 0 6 | 3.2191 | 27.69 | 2 | 316.5 | 11.5 | 45.7 | 4.6 |
| 1 −4 2 | 3.2148 | 27.73 | 2 | 364.0 | 15.1 | 86.0 | 16.2 |
| 1 4 −2 | 3.2027 | 27.83 | 2 | 328.0 | 12.2 | 93.6 | 19.0 |
| 2 2 0 | 3.1905 | 27.94 | 2 | 262.8 | 7.8 | 106.8 | 24.6 |
| 1 4 3 | 3.1759 | 28.07 | 2 | 328.9 | 12.0 | 51.4 | 5.6 |
| 2 2 2 | 3.1691 | 28.14 | 2 | 405.2 | 18.2 | 69.3 | 10.2 |
| 1 0 −5 | 3.1569 | 28.25 | 2 | 954.6 | 100.0 | 217.7 | 100.0 |
| 0 5 0 | 3.1426 | 28.38 | 2 | 285.0 | 8.8 | 42.0 | 3.7 |
| 1 0 6 | 3.1007 | 28.77 | 2 | 358.0 | 13.5 | 94.6 | 18.2 |
| 2 −2 1 | 3.0878 | 28.89 | 2 | 297.7 | 9.3 | 59.6 | 7.2 |
| 2 2 −1 | 3.0771 | 28.99 | 2 | 207.3 | 4.5 | 79.9 | 12.8 |
| −1 4 2 | 3.0695 | 29.07 | 2 | 267.1 | 7.4 | 97.2 | 18.9 |
| 1 1 6 | 3.0575 | 29.18 | 2 | 455.5 | 21.2 | 136.5 | 37.0 |
| 0 4 4 | 3.0474 | 29.28 | 2 | 171.5 | 3.0 | 99.9 | 19.7 |
| 0 4 −4 | 3.0470 | 29.29 | 2 | 270.8 | 7.5 | 118.6 | 27.7 |
| 1 −4 3 | 3.0455 | 29.30 | 2 | 575.6 | 33.6 | 126.1 | 31.3 |
| 2 −2 2 | 3.0397 | 29.36 | 2 | 359.0 | 13.0 | 86.1 | 14.5 |
| 2 2 3 | 3.0390 | 29.37 | 2 | 453.3 | 20.8 | 100.5 | 19.8 |
| 1 3 5 | 3.0142 | 29.61 | 2 | 277.4 | 7.6 | 44.7 | 3.8 |
| 2 3 1 | 2.9577 | 30.19 | 2 | 323.6 | 10.0 | 58.4 | 6.4 |
| 2 −2 3 | 2.9243 | 30.55 | 2 | 617.7 | 35.4 | 144.2 | 37.9 |
| 1 5 0 | 2.9180 | 30.61 | 2 | 429.9 | 17.1 | 63.9 | 7.4 |
| 1 5 1 | 2.9139 | 30.66 | 2 | 395.2 | 14.4 | 84.3 | 12.8 |
| 1 5 2 | 2.8460 | 31.41 | 2 | 581.2 | 29.5 | 148.6 | 38.1 |
| 2 3 −1 | 2.8432 | 31.44 | 2 | 375.3 | 12.3 | 25.8 | 1.2 |
| 0 5 3 | 2.8242 | 31.66 | 2 | 323.2 | 9.0 | 67.7 | 7.8 |
| 0 5 −3 | 2.8239 | 31.66 | 2 | 340.3 | 10.0 | 44.0 | 3.3 |
| 2 3 3 | 2.8131 | 31.78 | 2 | 515.3 | 22.6 | 99.1 | 16.6 |
| 2 −3 1 | 2.8028 | 31.90 | 2 | 345.3 | 10.1 | 59.5 | 5.9 |
| 1 −5 0 | 2.7923 | 32.03 | 2 | 278.3 | 6.5 | 47.9 | 3.8 |
| 1 −5 1 | 2.7886 | 32.07 | 2 | 551.5 | 25.4 | 122.7 | 25.0 |
| 2 −2 4 | 2.7628 | 32.38 | 2 | 340.4 | 9.5 | 114.0 | 21.2 |
| 1 −5 2 | 2.7288 | 32.79 | 2 | 516.2 | 21.2 | 107.0 | 18.3 |
| 1 5 3 | 2.7266 | 32.82 | 2 | 264.7 | 5.6 | 79.5 | 10.1 |
| 1 1 −6 | 2.7202 | 32.90 | 2 | 614.6 | 29.9 | 152.3 | 36.7 |
| −1 1 6 | 2.6987 | 33.17 | 2 | 448.0 | 15.6 | 118.0 | 21.7 |
| 2 −3 3 | 2.6788 | 33.42 | 2 | 263.5 | 5.3 | 73.3 | 8.3 |
| 2 3 4 | 2.6685 | 33.56 | 2 | 401.2 | 12.2 | 104.7 | 16.7 |
| 2 4 1 | 2.6679 | 33.56 | 2 | 330.5 | 8.3 | 67.4 | 6.9 |
| 2 4 0 | 2.6489 | 33.81 | 2 | 258.0 | 5.0 | 68.7 | 7.1 |
| 2 1 −4 | 2.5827 | 34.71 | 2 | 331.4 | 7.7 | 82.6 | 9.8 |
| 2 −3 4 | 2.5530 | 35.12 | 2 | 537.9 | 19.8 | 111.5 | 17.5 |
| 1 −2 7 | 2.5409 | 35.29 | 2 | 319.3 | 6.9 | 59.6 | 4.9 |
| 1 6 0 | 2.4929 | 36.00 | 2 | 402.5 | 10.5 | 79.2 | 8.4 |
| 1 6 1 | 2.4903 | 36.04 | 2 | 383.6 | 9.5 | 77.7 | 8.1 |
| 2 4 4 | 2.4499 | 36.65 | 2 | 341.8 | 7.3 | 70.3 | 6.4 |
| 1 6 2 | 2.4475 | 36.69 | 2 | 348.6 | 7.6 | 96.9 | 12.2 |
| −2 4 1 | 2.4456 | 36.72 | 2 | 337.1 | 7.1 | 65.5 | 5.5 |
| 0 0 8 | 2.4143 | 37.21 | 2 | 516.0 | 16.1 | 106.8 | 14.4 |
| 1 1 −7 | 2.4088 | 37.30 | 2 | 411.6 | 10.2 | 96.4 | 11.7 |
| 1 −6 0 | 2.3980 | 37.47 | 2 | 361.2 | 7.8 | 73.3 | 6.7 |
| −1 1 7 | 2.3939 | 37.54 | 2 | 360.4 | 7.7 | 68.4 | 5.8 |
| −2 4 2 | 2.3575 | 38.14 | 2 | 346.3 | 6.9 | 60.8 | 4.5 |
| 2 4 5 | 2.3184 | 38.81 | 2 | 276.0 | 4.2 | 79.1 | 7.3 |
| 1 −2 8 | 2.2777 | 39.53 | 2 | 458.2 | 11.1 | 81.2 | 7.5 |
| 0 4 −7 | 2.2577 | 39.90 | 2 | 331.1 | 5.7 | 76.4 | 6.5 |
| 1 7 1 | 2.1677 | 41.63 | 2 | 396.6 | 7.4 | 81.5 | 6.9 |
| 0 6 −5 | 2.1675 | 41.63 | 2 | 398.7 | 7.5 | 41.3 | 1.8 |
| 2 5 −3 | 2.1565 | 41.86 | 2 | 541.0 | 13.6 | 108.7 | 12.1 |
| 2 5 5 | 2.1304 | 42.39 | 2 | 458.6 | 9.5 | 90.9 | 8.3 |
| 1 −7 1 | 2.0944 | 43.16 | 2 | 592.5 | 15.3 | 142.3 | 19.6 |
| 3 2 −2 | 2.0904 | 43.24 | 2 | 337.8 | 4.9 | 83.3 | 6.7 |
| 0 5 7 | 2.0735 | 43.61 | 2 | 459.9 | 9.0 | 113.1 | 12.2 |
| 3 3 4 | 2.0595 | 43.93 | 2 | 403.3 | 6.8 | 85.8 | 6.9 |
| 1 −2 9 | 2.0586 | 43.95 | 2 | 326.4 | 4.4 | 89.9 | 7.6 |
| 0 4 −8 | 2.0568 | 43.99 | 2 | 505.2 | 10.6 | 122.7 | 14.1 |
| −3 2 2 | 2.0336 | 44.52 | 2 | 565.4 | 13.0 | 133.4 | 16.3 |
| 3 3 −2 | 2.0168 | 44.91 | 2 | 391.0 | 6.1 | 90.7 | 7.4 |
| 3 −2 5 | 2.0047 | 45.19 | 2 | 372.4 | 5.4 | 88.5 | 7.0 |
| 3 2 −3 | 2.0029 | 45.24 | 2 | 365.8 | 5.2 | 91.6 | 7.5 |
| 1 3 9 | 1.9969 | 45.38 | 2 | 355.4 | 4.9 | 85.8 | 6.5 |
| 3 3 5 | 1.9888 | 45.58 | 2 | 421.0 | 6.8 | 123.8 | 13.5 |
| 1 −3 9 | 1.9714 | 46.00 | 2 | 324.3 | 4.0 | 86.9 | 6.6 |
| −2 5 4 | 1.9608 | 46.26 | 2 | 313.6 | 3.7 | 88.5 | 6.7 |
| 3 −2 6 | 1.9200 | 47.31 | 2 | 515.1 | 9.4 | 126.9 | 13.3 |
| 0 5 8 | 1.9147 | 47.45 | 2 | 349.1 | 4.3 | 92.6 | 7.1 |
| 3 3 6 | 1.9060 | 47.68 | 2 | 536.5 | 10.0 | 132.2 | 14.3 |
| 1 8 2 | 1.8960 | 47.94 | 2 | 467.6 | 7.5 | 123.9 | 12.4 |
| 0 4 9 | 1.8834 | 48.28 | 2 | 305.2 | 3.1 | 91.8 | 6.7 |
| 1 −8 1 | 1.8576 | 49.00 | 2 | 411.9 | 5.5 | 116.4 | 10.6 |
| 1 −8 2 | 1.8396 | 49.51 | 2 | 361.7 | 4.2 | 114.1 | 10.0 |
| 2 6 −5 | 1.7969 | 50.77 | 2 | 408.9 | 5.0 | 99.8 | 7.3 |
| 3 4 −4 | 1.7755 | 51.42 | 2 | 445.9 | 5.8 | 106.4 | 8.1 |
| −2 6 5 | 1.7261 | 53.01 | 2 | 501.5 | 6.9 | 131.8 | 11.9 |
| 2 −6 7 | 1.7058 | 53.69 | 2 | 247.2 | 1.6 | 127.2 | 10.8 |
| 3 −6 2 | 1.6754 | 54.74 | 2 | 87.1 | 0.2 | 100.4 | 6.5 |
| −2 7 4 | 1.6629 | 55.19 | 2 | 420.9 | 4.4 | 122.9 | 9.7 |
| 2 −2 11 | 1.6230 | 56.67 | 2 | 423.0 | 4.2 | 110.1 | 7.5 |
| 2 3 11 | 1.6033 | 57.43 | 2 | 444.4 | 4.5 | 112.6 | 7.6 |
| 0 8 −7 | 1.6000 | 57.56 | 2 | 485.6 | 5.3 | 139.0 | 11.6 |

### Limits

As a test, six supercells were drawn from the harmonic phonons' own distribution of displacements, with zero-point motion. This is the rms force that the harmonic constants miss in them, as a share of the whole, at the first of 100, 300 and 600 K where it passes 40%. A large share need not shift an element's mean frequency much.

| T (K) | All atoms of S620 | Cl | K | Br | Te | Er |
| --- | --- | --- | --- | --- | --- | --- |
| 100 | 20% | 19% | 54% | 20% | 17% | 19% |
| 600 | 58% | 54% | 93% | 61% | 44% | 38% |

Texture, absorption, anomalous scattering and diffuse scattering are left out. With the force constants interpolated between the supercell's own wave vectors, S620 has imaginary modes down to 0.42i THz, which are left out of any sum that meets them. At q = (1/2, 1/2, 1/2) in the conventional cell's reciprocal axes, interpolation gives 0.40i THz, and a supercell that holds that wave vector gives 0.34i THz. So the structure may distort when cold, and values that hang on the lowest modes are unsure. In S620 58% of the rms force at 600 K isn't harmonic, so its values at that temperature and above are rough. For K in S620 54% of the rms force isn't harmonic at 100 K, so that element's motion is rough from there. No separate long-range electric term is added to the phonons, so the splitting of longitudinal from transverse optical modes is missing at Γ and rough near it.

## Local structure and the atoms' vibrations of polymorph S620

The phonons here are calculated in the learned interatomic potential that was used for the structure search.

Total scattering and X-ray absorption fine structure see distances between atoms, blurred by vibration. Neighbours tend to move together, so the blur is less than their separate motions would give. For two atoms joined by the unit vector d, the mean square relative displacement is σ² = d·U₁·d + d·U₂·d − 2⟨(d·u₁)(d·u₂)⟩, where U is an atom's own mean square displacement and the last term is summed over all the phonons with their phases.

### Polymorph S620

The phonons are the learned potential's, from a supercell of 232 atoms and a mesh of 12×6×4 wave vectors. Distances are those of its static structure, with no thermal expansion.

#### Near contacts

Each row is a set of contacts that symmetry makes equal, in the first shell of its two elements. Two elements are listed if their shortest distance is within 1.25 times the larger of their nearest-neighbour distances. A shell ends at the widest gap in their distances that begins within 1.35 times the shortest. σ² is in Å². The last column is the share of the two atoms' separate motion at 300 K that their moving together removes.

| Pair | Length (Å) | In the primitive cell | σ² at 20 K | σ² at 100 K | σ² at 200 K | σ² at 300 K | σ² at 450 K | σ² at 600 K | Correlation |
| --- | --- | --- | --- | --- | --- | --- | --- | --- | --- |
| K–Cl | 2.979 | 1 | 0.0051 | 0.0067 | 0.0105 | 0.0150 | 0.0219 | 0.0289 | 81% |
| K–Cl | 3.005 | 1 | 0.0055 | 0.0074 | 0.0119 | 0.0170 | 0.0249 | 0.0329 | 83% |
| Te–Cl | 2.904 | 1 | 0.0041 | 0.0058 | 0.0097 | 0.0139 | 0.0205 | 0.0271 | 85% |
| Te–Cl | 3.164 | 1 | 0.0053 | 0.0104 | 0.0188 | 0.0276 | 0.0410 | 0.0545 | 61% |
| Te–Cl | 3.188 | 1 | 0.0049 | 0.0085 | 0.0151 | 0.0220 | 0.0326 | 0.0433 | 67% |
| Er–Cl | 2.537 | 1 | 0.0022 | 0.0024 | 0.0032 | 0.0043 | 0.0061 | 0.0080 | 93% |
| Er–Cl | 2.554 | 1 | 0.0023 | 0.0025 | 0.0033 | 0.0044 | 0.0063 | 0.0082 | 90% |
| Er–Cl | 2.558 | 1 | 0.0023 | 0.0025 | 0.0034 | 0.0046 | 0.0065 | 0.0085 | 90% |
| Er–Cl | 2.581 | 1 | 0.0023 | 0.0026 | 0.0036 | 0.0048 | 0.0068 | 0.0089 | 91% |
| Er–Cl | 2.597 | 1 | 0.0024 | 0.0027 | 0.0037 | 0.0051 | 0.0072 | 0.0094 | 90% |
| Er–Cl | 2.604 | 1 | 0.0024 | 0.0027 | 0.0037 | 0.0051 | 0.0072 | 0.0094 | 89% |
| Er–Cl | 2.607 | 1 | 0.0025 | 0.0027 | 0.0038 | 0.0051 | 0.0074 | 0.0096 | 89% |
| Er–Cl | 2.631 | 1 | 0.0026 | 0.0029 | 0.0041 | 0.0056 | 0.0081 | 0.0106 | 90% |
| Er–Cl | 2.635 | 1 | 0.0026 | 0.0030 | 0.0042 | 0.0058 | 0.0083 | 0.0109 | 90% |
| Er–Cl | 2.647 | 1 | 0.0026 | 0.0030 | 0.0042 | 0.0058 | 0.0084 | 0.0110 | 88% |
| Er–Cl | 2.655 | 1 | 0.0027 | 0.0032 | 0.0046 | 0.0063 | 0.0091 | 0.0120 | 90% |
| Er–Cl | 2.664 | 1 | 0.0028 | 0.0032 | 0.0047 | 0.0065 | 0.0093 | 0.0122 | 91% |
| Er–Cl | 2.678 | 1 | 0.0028 | 0.0032 | 0.0047 | 0.0066 | 0.0095 | 0.0125 | 86% |
| K–Br | 3.118 | 1 | 0.0045 | 0.0066 | 0.0111 | 0.0160 | 0.0235 | 0.0312 | 83% |
| K–Br | 3.129 | 1 | 0.0046 | 0.0068 | 0.0116 | 0.0168 | 0.0247 | 0.0328 | 82% |
| K–Br | 3.209 | 1 | 0.0059 | 0.0100 | 0.0178 | 0.0261 | 0.0387 | 0.0514 | 86% |
| K–Br | 3.222 | 1 | 0.0059 | 0.0102 | 0.0183 | 0.0268 | 0.0398 | 0.0528 | 80% |
| K–Br | 3.442 | 1 | 0.0092 | 0.0217 | 0.0412 | 0.0611 | 0.0913 | 0.1215 | 48% |
| K–Br | 3.482 | 1 | 0.0098 | 0.0255 | 0.0488 | 0.0726 | 0.1085 | 0.1445 | 41% |
| K–Br | 3.496 | 1 | 0.0091 | 0.0212 | 0.0402 | 0.0596 | 0.0890 | 0.1185 | 58% |
| K–Br | 3.524 | 1 | 0.0097 | 0.0237 | 0.0452 | 0.0672 | 0.1004 | 0.1336 | 50% |
| K–Br | 3.554 | 1 | 0.0096 | 0.0240 | 0.0457 | 0.0680 | 0.1016 | 0.1352 | 31% |
| K–Br | 3.584 | 1 | 0.0102 | 0.0258 | 0.0493 | 0.0734 | 0.1096 | 0.1459 | 51% |
| K–Br | 3.607 | 1 | 0.0139 | 0.0422 | 0.0821 | 0.1225 | 0.1833 | 0.2442 | 63% |
| K–Br | 3.661 | 1 | 0.0099 | 0.0270 | 0.0517 | 0.0770 | 0.1151 | 0.1532 | 23% |
| K–Br | 3.723 | 1 | 0.0191 | 0.0711 | 0.1401 | 0.2095 | 0.3138 | 0.4182 | −14% |
| K–Br | 3.743 | 1 | 0.0287 | 0.1146 | 0.2270 | 0.3398 | 0.5093 | 0.6789 | −27% |
| K–Br | 3.768 | 1 | 0.0156 | 0.0538 | 0.1055 | 0.1576 | 0.2359 | 0.3144 | −12% |
| Te–Br | 2.449 | 1 | 0.0013 | 0.0014 | 0.0019 | 0.0025 | 0.0035 | 0.0045 | 96% |
| Te–Br | 2.454 | 1 | 0.0013 | 0.0014 | 0.0018 | 0.0024 | 0.0034 | 0.0045 | 96% |
| Te–Br | 2.468 | 1 | 0.0014 | 0.0015 | 0.0019 | 0.0026 | 0.0037 | 0.0048 | 95% |
| Te–Br | 2.473 | 1 | 0.0014 | 0.0015 | 0.0020 | 0.0027 | 0.0038 | 0.0049 | 97% |
| Te–Br | 2.473 | 1 | 0.0014 | 0.0015 | 0.0020 | 0.0027 | 0.0038 | 0.0049 | 96% |
| Te–Br | 2.484 | 1 | 0.0014 | 0.0016 | 0.0021 | 0.0029 | 0.0041 | 0.0054 | 96% |
| Te–Br | 2.486 | 1 | 0.0014 | 0.0015 | 0.0021 | 0.0028 | 0.0040 | 0.0053 | 96% |
| Te–Br | 2.488 | 1 | 0.0014 | 0.0016 | 0.0022 | 0.0030 | 0.0042 | 0.0055 | 96% |
| Te–Br | 2.492 | 1 | 0.0015 | 0.0016 | 0.0023 | 0.0031 | 0.0044 | 0.0057 | 96% |
| Te–Br | 2.497 | 1 | 0.0015 | 0.0017 | 0.0023 | 0.0031 | 0.0045 | 0.0058 | 95% |
| Te–Br | 2.498 | 1 | 0.0014 | 0.0016 | 0.0022 | 0.0031 | 0.0044 | 0.0057 | 95% |
| Te–Br | 2.504 | 1 | 0.0015 | 0.0016 | 0.0023 | 0.0031 | 0.0044 | 0.0058 | 95% |
| Te–Br | 2.527 | 1 | 0.0016 | 0.0018 | 0.0026 | 0.0037 | 0.0053 | 0.0069 | 95% |
| Te–Br | 2.558 | 1 | 0.0017 | 0.0020 | 0.0030 | 0.0042 | 0.0060 | 0.0079 | 94% |
| Te–Br | 2.617 | 1 | 0.0018 | 0.0024 | 0.0037 | 0.0052 | 0.0075 | 0.0099 | 94% |
| Te–Br | 2.636 | 1 | 0.0019 | 0.0023 | 0.0036 | 0.0050 | 0.0073 | 0.0097 | 95% |
| Te–Br | 2.655 | 1 | 0.0019 | 0.0023 | 0.0036 | 0.0051 | 0.0074 | 0.0097 | 95% |
| Te–Br | 2.678 | 1 | 0.0021 | 0.0028 | 0.0045 | 0.0065 | 0.0095 | 0.0125 | 91% |
| Te–Br | 2.681 | 1 | 0.0020 | 0.0026 | 0.0040 | 0.0057 | 0.0084 | 0.0111 | 93% |
| Te–Br | 2.692 | 1 | 0.0021 | 0.0029 | 0.0047 | 0.0067 | 0.0098 | 0.0130 | 90% |
| Te–Br | 2.767 | 1 | 0.0024 | 0.0034 | 0.0057 | 0.0082 | 0.0121 | 0.0160 | 88% |
| Te–Br | 2.786 | 1 | 0.0024 | 0.0036 | 0.0061 | 0.0088 | 0.0130 | 0.0172 | 88% |
| Te–Br | 2.953 | 1 | 0.0028 | 0.0045 | 0.0079 | 0.0115 | 0.0170 | 0.0226 | 82% |
| Te–Br | 2.954 | 1 | 0.0028 | 0.0045 | 0.0079 | 0.0115 | 0.0170 | 0.0225 | 82% |
| Te–Br | 2.971 | 1 | 0.0028 | 0.0043 | 0.0074 | 0.0107 | 0.0159 | 0.0211 | 86% |
| Te–Br | 3.000 | 1 | 0.0034 | 0.0062 | 0.0113 | 0.0166 | 0.0247 | 0.0329 | 75% |
| Te–Br | 3.022 | 1 | 0.0037 | 0.0071 | 0.0131 | 0.0193 | 0.0288 | 0.0383 | 73% |
| Te–Br | 3.032 | 1 | 0.0035 | 0.0065 | 0.0118 | 0.0174 | 0.0258 | 0.0343 | 77% |
| Te–Br | 3.054 | 1 | 0.0035 | 0.0065 | 0.0118 | 0.0173 | 0.0257 | 0.0342 | 77% |
| Te–Br | 3.063 | 1 | 0.0040 | 0.0083 | 0.0155 | 0.0229 | 0.0341 | 0.0454 | 72% |
| Te–Br | 3.096 | 1 | 0.0036 | 0.0070 | 0.0129 | 0.0191 | 0.0284 | 0.0377 | 74% |
| Er–Br | 2.694 | 1 | 0.0018 | 0.0022 | 0.0033 | 0.0047 | 0.0068 | 0.0090 | 91% |
| Er–Br | 2.709 | 1 | 0.0018 | 0.0023 | 0.0037 | 0.0052 | 0.0077 | 0.0101 | 92% |
| Er–Br | 2.724 | 1 | 0.0019 | 0.0025 | 0.0040 | 0.0057 | 0.0084 | 0.0111 | 90% |
| Er–Br | 2.736 | 1 | 0.0019 | 0.0024 | 0.0039 | 0.0055 | 0.0081 | 0.0106 | 90% |
| Er–Br | 2.741 | 1 | 0.0019 | 0.0024 | 0.0038 | 0.0053 | 0.0078 | 0.0103 | 91% |
| Er–Br | 2.748 | 1 | 0.0019 | 0.0025 | 0.0039 | 0.0056 | 0.0081 | 0.0107 | 93% |
| Er–Br | 2.751 | 1 | 0.0020 | 0.0025 | 0.0041 | 0.0058 | 0.0085 | 0.0113 | 90% |
| Er–Br | 2.753 | 1 | 0.0019 | 0.0024 | 0.0038 | 0.0054 | 0.0079 | 0.0105 | 89% |
| Er–Br | 2.757 | 1 | 0.0020 | 0.0025 | 0.0041 | 0.0058 | 0.0085 | 0.0113 | 93% |
| Er–Br | 2.763 | 1 | 0.0020 | 0.0025 | 0.0040 | 0.0057 | 0.0083 | 0.0110 | 91% |
| Er–Br | 2.772 | 1 | 0.0020 | 0.0025 | 0.0040 | 0.0057 | 0.0083 | 0.0110 | 88% |
| Er–Br | 2.776 | 1 | 0.0020 | 0.0026 | 0.0042 | 0.0060 | 0.0089 | 0.0117 | 90% |
| Er–Br | 2.781 | 1 | 0.0020 | 0.0026 | 0.0043 | 0.0061 | 0.0090 | 0.0119 | 90% |
| Er–Br | 2.781 | 1 | 0.0020 | 0.0026 | 0.0042 | 0.0060 | 0.0088 | 0.0116 | 88% |
| Er–Br | 2.786 | 1 | 0.0020 | 0.0026 | 0.0042 | 0.0060 | 0.0088 | 0.0117 | 88% |
| Er–Br | 2.794 | 1 | 0.0021 | 0.0028 | 0.0046 | 0.0066 | 0.0097 | 0.0128 | 89% |
| Er–Br | 2.798 | 1 | 0.0021 | 0.0028 | 0.0046 | 0.0066 | 0.0097 | 0.0128 | 90% |
| Er–Br | 2.799 | 1 | 0.0021 | 0.0028 | 0.0045 | 0.0065 | 0.0095 | 0.0126 | 89% |
| Er–Br | 2.836 | 1 | 0.0023 | 0.0033 | 0.0056 | 0.0081 | 0.0119 | 0.0157 | 85% |
| Er–Br | 2.838 | 1 | 0.0022 | 0.0031 | 0.0051 | 0.0074 | 0.0109 | 0.0144 | 85% |
| Er–Br | 2.852 | 1 | 0.0024 | 0.0035 | 0.0060 | 0.0087 | 0.0128 | 0.0170 | 86% |
| Er–Br | 2.874 | 1 | 0.0025 | 0.0038 | 0.0065 | 0.0094 | 0.0139 | 0.0185 | 88% |
| Er–Br | 2.875 | 1 | 0.0025 | 0.0038 | 0.0065 | 0.0094 | 0.0139 | 0.0184 | 87% |

Where a shell is narrow, a measurement sees its thermal σ² and the static variance of its lengths added together. By kind, and split at any gap of over 0.2 Å, these are:

| Pair | Contacts in the primitive cell | Mean length (Å) | Static variance (Å²) | Thermal σ² at 20 K (Å²) | At 300 K | Range of lengths (Å) | Range of σ² at 300 K |
| --- | --- | --- | --- | --- | --- | --- | --- |
| K–Cl | 2 | 2.992 | 0.0002 | 0.0053 | 0.0160 | 2.979 to 3.005 | 0.0150 to 0.0170 |
| Te–Cl from 2.90 Å | 1 | 2.904 | 0.0000 | 0.0041 | 0.0139 | 2.904 to 2.904 | 0.0139 to 0.0139 |
| Te–Cl from 3.16 Å | 2 | 3.176 | 0.0001 | 0.0051 | 0.0248 | 3.164 to 3.188 | 0.0220 to 0.0276 |
| Er–Cl | 13 | 2.611 | 0.0019 | 0.0025 | 0.0054 | 2.537 to 2.678 | 0.0043 to 0.0066 |
| K–Br from 3.12 Å | 4 | 3.169 | 0.0022 | 0.0052 | 0.0214 | 3.118 to 3.222 | 0.0160 to 0.0268 |
| K–Br from 3.44 Å | 11 | 3.599 | 0.0114 | 0.0131 | 0.1189 | 3.442 to 3.768 | 0.0596 to 0.3398 |
| Te–Br | 31 | 2.694 | 0.0508 | 0.0022 | 0.0077 | 2.449 to 3.096 | 0.0024 to 0.0229 |
| Er–Br | 23 | 2.780 | 0.0023 | 0.0021 | 0.0064 | 2.694 to 2.875 | 0.0047 to 0.0094 |

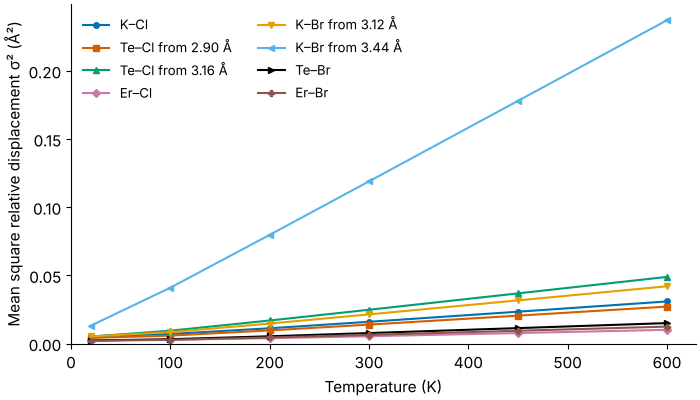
The mean σ² of each kind of near contact in S620. A stiff bond has a small value that rises slowly.

#### Pair distribution

Every pair within 13.5 Å adds a Gaussian of variance σ² at its distance. With ρᵢⱼ(r) the pairs of two elements per Å and per atom, each counted from both of its atoms, ρ the atoms per Å³ and w an element's weight, G(r) = Σ wᵢ·wⱼ·ρᵢⱼ(r)/(⟨w⟩²·r) − 4πr·ρ. Here ρ = 1/34.624. For X-rays w is taken as the atomic number, and for neutrons it is the natural element's scattering length in pymatgen's table. At 300 K, in 1/Å²:

| r (Å) | X-rays | neutrons |
| --- | --- | --- |
| 1.20 | −0.44 | −0.44 |
| 1.30 | −0.47 | −0.47 |
| 1.40 | −0.51 | −0.51 |
| 1.50 | −0.54 | −0.54 |
| 1.60 | −0.58 | −0.58 |
| 1.70 | −0.62 | −0.62 |
| 1.80 | −0.65 | −0.65 |
| 1.90 | −0.69 | −0.69 |
| 2.00 | −0.73 | −0.73 |
| 2.10 | −0.76 | −0.76 |
| 2.20 | −0.80 | −0.80 |
| 2.30 | −0.83 | −0.83 |
| 2.40 | −0.24 | −0.46 |
| 2.50 | 1.13 | 0.69 |
| 2.60 | 0.77 | 0.88 |
| 2.70 | 1.61 | 1.04 |
| 2.80 | 1.45 | 0.60 |
| 2.90 | 0.19 | −0.21 |
| 3.00 | −0.40 | −0.56 |
| 3.10 | −0.63 | −0.69 |
| 3.20 | −0.75 | −0.74 |
| 3.30 | −0.72 | −0.61 |
| 3.40 | −0.48 | −0.21 |
| 3.50 | −0.05 | 0.45 |
| 3.60 | 0.40 | 1.17 |
| 3.70 | 0.66 | 1.60 |
| 3.80 | 0.69 | 1.59 |
| 3.90 | 0.75 | 1.33 |
| 4.00 | 0.81 | 0.97 |
| 4.10 | 0.46 | 0.49 |
| 4.20 | −0.12 | −0.01 |
| 4.30 | −0.57 | −0.38 |
| 4.40 | −0.75 | −0.60 |
| 4.50 | −0.73 | −0.67 |
| 4.60 | −0.59 | −0.64 |
| 4.70 | −0.39 | −0.54 |
| 4.80 | −0.20 | −0.42 |
| 4.90 | −0.11 | −0.35 |
| 5.00 | −0.13 | −0.36 |
| 5.10 | −0.22 | −0.38 |
| 5.20 | −0.31 | −0.32 |
| 5.30 | −0.34 | −0.24 |
| 5.40 | −0.34 | −0.25 |
| 5.50 | −0.35 | −0.33 |
| 5.60 | −0.40 | −0.45 |
| 5.70 | −0.42 | −0.52 |
| 5.80 | −0.32 | −0.48 |
| 5.90 | −0.11 | −0.30 |
| 6.00 | 0.15 | −0.06 |
| 6.10 | 0.39 | 0.15 |
| 6.20 | 0.48 | 0.26 |
| 6.30 | 0.44 | 0.27 |
| 6.40 | 0.36 | 0.27 |
| 6.50 | 0.34 | 0.33 |
| 6.60 | 0.42 | 0.48 |
| 6.70 | 0.58 | 0.67 |
| 6.80 | 0.73 | 0.83 |
| 6.90 | 0.75 | 0.86 |
| 7.00 | 0.59 | 0.74 |
| 7.10 | 0.31 | 0.50 |
| 7.20 | 0.04 | 0.24 |
| 7.30 | −0.17 | 0.01 |
| 7.40 | −0.31 | −0.16 |
| 7.50 | −0.37 | −0.27 |
| 7.60 | −0.38 | −0.34 |
| 7.70 | −0.37 | −0.38 |
| 7.80 | −0.36 | −0.42 |
| 7.90 | −0.34 | −0.44 |
| 8.00 | −0.31 | −0.42 |

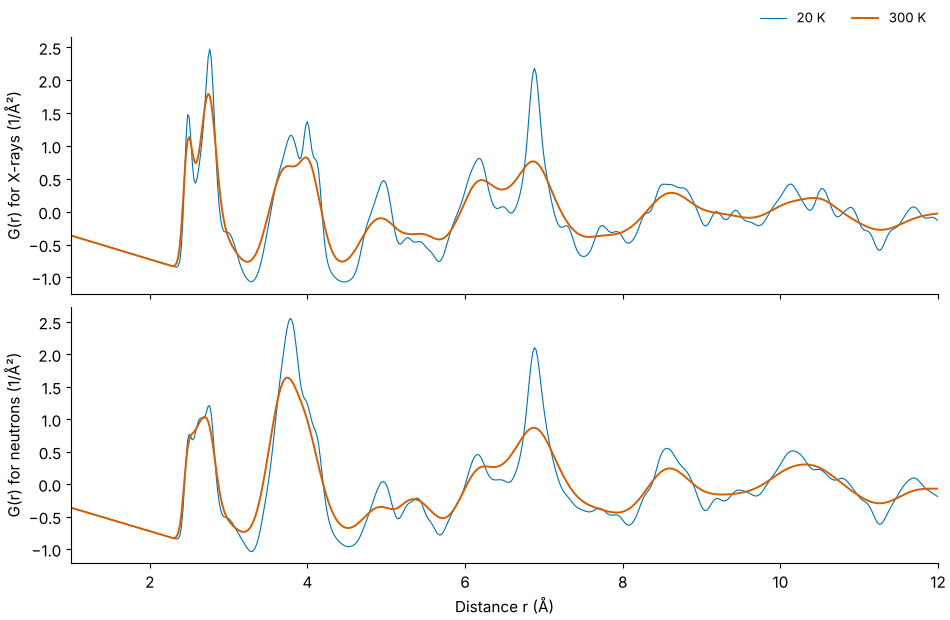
The reduced pair distribution function of S620 at 20 and 300 K, weighted for X-rays and for neutrons. The peaks' widths come from harmonic vibration alone, with no instrument's blur.

#### Kinetic energies and isotopes

An atom's kinetic energy K is half of its share of every mode's energy, and its mean force constant is its mass times its mean square angular frequency. K exceeds the classical 3kT/2 by an amount that, when hot, goes as the force constant over the mass, so among one element's sites the stiffest draws the heavy isotopes most. Modes too soft to count elsewhere are given their classical energy here. For a nominal isotope one unit heavier than the element's mean mass m, whether or not it has one, ln β = (K/kT − 3/2)/(m + 1), to first order in the mass. For the first site below at 300 K that is (40.704/25.852 − 1.5)/(35.45 + 1) = 2.04×10⁻³. Between two phases at equilibrium the difference of their 1000 ln β is the vibrational part of the fractionation, per thousand. In the heaviest elements the nucleus's size matters more.

| Element | Atoms | Nearest neighbour (Å) | K at 20 K (meV) | K at 300 K | K at 600 K | Force constant (N/m) | 1000 ln β at 300 K | At 600 K |
| --- | --- | --- | --- | --- | --- | --- | --- | --- |
| Cl | 1 | 2.558 | 13.191 | 40.704 | 78.534 | 55 | 2.04 | 0.52 |
| Cl | 1 | 2.554 | 13.468 | 40.831 | 78.600 | 59 | 2.18 | 0.55 |
| Cl | 1 | 2.607 | 15.614 | 41.254 | 78.812 | 71 | 2.63 | 0.67 |
| Cl | 1 | 2.597 | 16.150 | 41.371 | 78.871 | 74 | 2.75 | 0.70 |
| Cl | 1 | 2.581 | 16.266 | 41.482 | 78.929 | 78 | 2.87 | 0.73 |
| Cl | 1 | 2.537 | 13.951 | 40.898 | 78.633 | 61 | 2.25 | 0.57 |
| Cl | 1 | 2.631 | 15.608 | 41.258 | 78.814 | 71 | 2.63 | 0.67 |
| Cl | 1 | 2.604 | 15.629 | 41.262 | 78.816 | 71 | 2.64 | 0.67 |
| K | 1 | 2.979 | 9.622 | 39.714 | 78.027 | 29 | 0.90 | 0.23 |
| K | 1 | 3.005 | 9.236 | 39.667 | 78.004 | 28 | 0.86 | 0.22 |
| Br | 1 | 2.498 | 9.677 | 39.966 | 78.158 | 77 | 0.57 | 0.14 |
| Br | 1 | 2.454 | 9.844 | 40.062 | 78.208 | 83 | 0.61 | 0.16 |
| Br | 1 | 2.449 | 10.196 | 40.107 | 78.231 | 86 | 0.64 | 0.16 |
| Br | 1 | 2.504 | 9.431 | 39.914 | 78.132 | 73 | 0.54 | 0.14 |
| Br | 1 | 2.751 | 8.924 | 39.622 | 77.980 | 54 | 0.40 | 0.10 |
| Br | 1 | 2.736 | 9.053 | 39.657 | 77.998 | 56 | 0.42 | 0.11 |
| Br | 1 | 2.741 | 10.193 | 39.864 | 78.103 | 69 | 0.52 | 0.13 |
| Br | 1 | 2.558 | 9.725 | 39.839 | 78.091 | 68 | 0.51 | 0.13 |
| Br | 1 | 2.527 | 9.780 | 39.906 | 78.126 | 73 | 0.54 | 0.14 |
| Br | 1 | 2.486 | 9.165 | 39.899 | 78.124 | 72 | 0.54 | 0.14 |
| Br | 1 | 2.473 | 9.699 | 39.989 | 78.170 | 78 | 0.58 | 0.15 |
| Br | 1 | 2.492 | 9.647 | 39.935 | 78.142 | 74 | 0.55 | 0.14 |
| Br | 1 | 2.681 | 9.188 | 39.694 | 78.017 | 59 | 0.44 | 0.11 |
| Br | 1 | 2.655 | 9.035 | 39.704 | 78.023 | 59 | 0.44 | 0.11 |
| Br | 1 | 2.488 | 9.344 | 39.918 | 78.133 | 73 | 0.54 | 0.14 |
| Br | 1 | 3.032 | 7.933 | 39.379 | 77.858 | 38 | 0.29 | 0.07 |
| Br | 1 | 3.000 | 8.114 | 39.411 | 77.874 | 40 | 0.30 | 0.08 |
| Br | 1 | 2.692 | 9.602 | 39.749 | 78.045 | 62 | 0.46 | 0.12 |
| Br | 1 | 2.678 | 9.737 | 39.783 | 78.062 | 64 | 0.48 | 0.12 |
| Br | 1 | 2.468 | 9.944 | 40.040 | 78.196 | 81 | 0.60 | 0.15 |
| Br | 1 | 2.473 | 9.967 | 40.035 | 78.193 | 81 | 0.60 | 0.15 |
| Br | 1 | 2.636 | 8.471 | 39.591 | 77.965 | 52 | 0.39 | 0.10 |
| Br | 1 | 2.617 | 8.411 | 39.606 | 77.973 | 53 | 0.40 | 0.10 |
| Br | 1 | 2.709 | 8.721 | 39.618 | 77.979 | 54 | 0.40 | 0.10 |
| Br | 1 | 2.724 | 8.776 | 39.604 | 77.972 | 53 | 0.40 | 0.10 |
| Br | 1 | 2.694 | 9.370 | 39.735 | 78.038 | 61 | 0.46 | 0.12 |
| Br | 1 | 2.753 | 9.843 | 39.778 | 78.059 | 64 | 0.48 | 0.12 |
| Br | 1 | 2.776 | 10.215 | 39.858 | 78.100 | 69 | 0.52 | 0.13 |
| Br | 1 | 2.786 | 9.338 | 39.677 | 78.008 | 57 | 0.43 | 0.11 |
| Br | 1 | 2.767 | 9.296 | 39.672 | 78.006 | 57 | 0.43 | 0.11 |
| Br | 1 | 2.497 | 9.605 | 39.931 | 78.140 | 74 | 0.55 | 0.14 |
| Br | 1 | 2.484 | 9.520 | 39.955 | 78.152 | 76 | 0.56 | 0.14 |
| Br | 1 | 2.748 | 9.677 | 39.780 | 78.060 | 64 | 0.48 | 0.12 |
| Br | 1 | 2.757 | 9.891 | 39.800 | 78.071 | 65 | 0.49 | 0.12 |
| Br | 1 | 2.763 | 10.267 | 39.880 | 78.111 | 70 | 0.53 | 0.13 |
| Br | 1 | 2.781 | 9.885 | 39.778 | 78.059 | 64 | 0.48 | 0.12 |
| Te | 1 | 2.473 | 13.271 | 40.748 | 78.555 | 203 | 0.59 | 0.15 |
| Te | 1 | 2.486 | 13.343 | 40.744 | 78.553 | 203 | 0.59 | 0.15 |
| Te | 1 | 2.454 | 12.812 | 40.713 | 78.538 | 200 | 0.58 | 0.15 |
| Te | 1 | 2.449 | 12.623 | 40.646 | 78.504 | 193 | 0.56 | 0.14 |
| Te | 1 | 2.468 | 13.052 | 40.733 | 78.548 | 202 | 0.59 | 0.15 |
| Te | 1 | 2.473 | 12.928 | 40.714 | 78.538 | 200 | 0.58 | 0.15 |
| Er | 1 | 2.537 | 9.890 | 39.936 | 78.141 | 156 | 0.27 | 0.07 |
| Er | 1 | 2.581 | 9.968 | 39.939 | 78.142 | 156 | 0.27 | 0.07 |
| Er | 1 | 2.554 | 10.203 | 40.017 | 78.182 | 167 | 0.28 | 0.07 |
| Er | 1 | 2.558 | 10.160 | 39.957 | 78.152 | 158 | 0.27 | 0.07 |
| Er | 1 | 2.597 | 10.146 | 39.940 | 78.143 | 156 | 0.27 | 0.07 |
| Er | 1 | 2.604 | 10.141 | 40.024 | 78.187 | 168 | 0.29 | 0.07 |

### Limits

As a test, six supercells were drawn from the harmonic phonons' own distribution of displacements, with zero-point motion. This is the rms force that the harmonic constants miss in them, as a share of the whole, at the first of 100, 300 and 600 K where it passes 40%. A large share need not shift an element's mean frequency much.

| T (K) | All atoms of S620 | Cl | K | Br | Te | Er |
| --- | --- | --- | --- | --- | --- | --- |
| 100 | 20% | 19% | 54% | 20% | 17% | 19% |
| 600 | 58% | 54% | 93% | 61% | 44% | 38% |

The motion is harmonic, so the peaks are symmetric. These values have no error bar of their own. With the force constants interpolated between the supercell's own wave vectors, S620 has imaginary modes down to 0.42i THz, which are left out of any sum that meets them. At q = (1/2, 1/2, 1/2) in the conventional cell's reciprocal axes, interpolation gives 0.40i THz, and a supercell that holds that wave vector gives 0.34i THz. So the structure may distort when cold, and values that hang on the lowest modes are unsure. In S620 58% of the rms force at 600 K isn't harmonic, so its values at that temperature and above are rough. For K in S620 54% of the rms force isn't harmonic at 100 K, so that element's motion is rough from there. No separate long-range electric term is added to the phonons, so the splitting of longitudinal from transverse optical modes is missing at Γ and rough near it.

## Optical properties of KEr3Te3Br18Cl4 in polymorph S620

It is one ordered structure, in space group P1.

#### Set-up

The cell has 58 atoms, and these vectors in Å, which fix the axes x, y and z and all fractional coordinates: a₁ = (6.8826, -0.0080, 0.0181); a₂ = (0.9123, 15.3766, -0.0051); a₃ = (2.6879, 0.1195, 19.1641). The 4f electrons of Er are kept in the core, so their levels, moments and transitions are left out. The ground state is that of r²SCAN+rVV10 in VASP, at 600 eV on a 3×1×1 mesh, with 416 valence electrons.

```
       N       E                     dE             d eps       ncg     rms          rms(c)
DAV:   1    -0.960558859436E+03   -0.96056E+03   -0.91401E+00  1740   0.103E+01    0.410E+00
DAV:   2    -0.960507907428E+03    0.50952E-01   -0.91936E-01  2145   0.413E+00    0.689E+00
DAV:   3    -0.960524757604E+03   -0.16850E-01   -0.74096E-02  2025   0.940E-01    0.745E+00
DAV:   4    -0.960500529347E+03    0.24228E-01   -0.27758E-02  2055   0.667E-01    0.566E+00
DAV:   5    -0.960505090127E+03   -0.45608E-02   -0.10344E-01  1935   0.746E-01    0.241E+00
DAV:   6    -0.960494441498E+03    0.10649E-01   -0.24924E-02  1935   0.504E-01    0.177E+00
DAV:   7    -0.960489610298E+03    0.48312E-02   -0.13722E-02  1755   0.227E-01    0.126E+00
DAV:   8    -0.960488550405E+03    0.10599E-02   -0.28544E-03  2115   0.147E-01    0.888E-01
DAV:   9    -0.960487612134E+03    0.93827E-03   -0.12385E-03  1980   0.902E-02    0.569E-01
DAV:  10    -0.960487365077E+03    0.24706E-03   -0.85347E-04  2010   0.695E-02    0.361E-01
DAV:  11    -0.960487327198E+03    0.37879E-04   -0.10711E-04  1395   0.400E-02    0.241E-01
DAV:  12    -0.960487252928E+03    0.74270E-04   -0.18494E-04  1350   0.407E-02    0.150E-01
DAV:  13    -0.960487240720E+03    0.12208E-04   -0.31009E-05   780   0.318E-02
   1 F= -.96048724E+03 E0= -.96048724E+03  d E =-.230654E-19
```

Its density was then held while many empty bands were found on other meshes. ε₂ is the sum of the squared dipoles of all the vertical transitions at each energy, broadened by Gaussians of 0.1 eV, since tetrahedra need too much memory in so large a cell. This treats electrons and holes as independent, so it has no excitons, no local fields and no transitions that need a phonon. These are the optical run's main settings.

```
ENCUT = 600
NBANDS = 755
ISMEAR = 0
SIGMA = 0.1
METAGGA = R2SCAN
LUSE_VDW = True
BPARAM = 11.95
CPARAM = 0.0093
ICHARG = 11
LOPTICS = True
OMEGAMAX = 120
NEDOS = 12001
CSHIFT = 1e-06
```

#### Convergence

On the 3×1×1 mesh VASP's real part begins with the static tensor:

```
  frequency dependent      REAL DIELECTRIC FUNCTION (independent particle, no local field effects) density-density
     E(ev)        X           Y           Z
    0.000000    4.731121    4.462427    4.533177
```

On the 4×2×2 mesh VASP's real part begins with the static tensor:

```
  frequency dependent      REAL DIELECTRIC FUNCTION (independent particle, no local field effects) density-density
     E(ev)        X           Y           Z
    0.000000    4.728680    4.445979    4.534748
```

| Mesh | Distinct points | Bands | Complete to (eV) | Least direct gap (eV) | ε₁(0) along x | Along y | Along z | Mean |
| --- | --- | --- | --- | --- | --- | --- | --- | --- |
| 3×1×1 | 2 | 780 | 24.35 | 2.326 | 4.730 | 4.462 | 4.532 | 4.575 |
| 4×2×2 | 12 | 780 | 24.26 | 2.306 | 4.728 | 4.445 | 4.534 | 4.569 |

A run is complete up to its top band's lowest level, measured from the valence top. VASP rounds the number of bands up to suit its processors, so two meshes can have unlike numbers. The finer mesh is the one used from here on. As a check, the static limit was also summed directly from the dipoles at the mesh's points, as ε = 1 + (8π e²/V) Σ w r²/ΔE, where r² is the squared dipole as a mean over x, y and z, with e² = 14.400 eV Å, V = 2027.57 Å³ and w each point's weight with its spins. That gives 4.569, against 4.570 from VASP. Up to 22 eV, where both runs are complete, this sum is 4.522 on the coarser mesh and 4.516 on the finer. The table shows how this sum and the oscillator strengths build up with the transitions' energy.

| Up to (eV) | ε₁(0) so far | Electrons' worth of strength |
| --- | --- | --- |
| 3 | 1.214 | 2.43 |
| 4 | 2.065 | 18.06 |
| 5 | 2.599 | 33.69 |
| 6 | 2.859 | 45.10 |
| 7 | 3.020 | 55.15 |
| 8 | 3.249 | 74.20 |
| 9 | 3.486 | 99.58 |
| 10 | 3.739 | 133.06 |
| 12 | 4.063 | 189.99 |
| 14 | 4.282 | 243.78 |
| 16 | 4.387 | 278.20 |
| 18 | 4.449 | 304.38 |
| 20 | 4.491 | 326.17 |
| 22 | 4.516 | 342.69 |
| 24 | 4.532 | 354.79 |
| 26 | 4.540 | 361.84 |
| 28 | 4.542 | 364.27 |
| 30 | 4.554 | 379.57 |
| all | 4.569 | 404.29 |

A complete set of bands would give about the cell's 416 electrons, so 12 are missing, all in transitions above 24.26 eV. One electron's strength at the energy ΔE adds (4π e² ħ²/mV)/ΔE² = 0.68 eV²/ΔE² to the static permittivity. So the permittivity here is too low, by at most 12 × 0.68/24.26² = 0.01, and by less as far as those transitions lie higher.

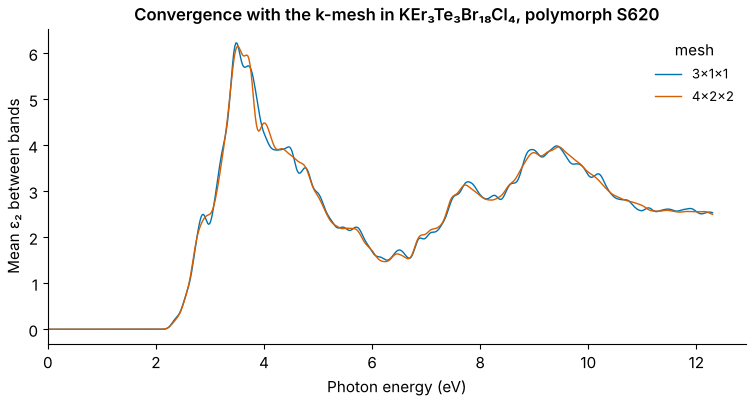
The mean ε₂ of transitions between bands on each k-mesh, as calculated, with no shift and no further smoothing.

#### The gap

The band edges were sought on the finer mesh and in a further run at the held density, at Γ and at the band edges' own points. These are VASP's levels in eV round the gap, where the edges and the least direct gap lie.

```
 k-point     2 :       0.2500    0.0000    0.0000
  band No.  band energies     occupation
    207      -0.3911      2.00000
    208      -0.2870      2.00000
    209       2.0222      0.00000
    210       2.0424      0.00000
 k-point     3 :       0.0000    0.0000    0.5000
  band No.  band energies     occupation
    207      -0.3615      2.00000
    208      -0.3412      2.00000
    209       1.9843      0.00000
    210       2.0008      0.00000
 k-point     1 :       0.2500    0.5000    0.5000
  band No.  band energies     occupation
    207      -0.3934      2.00000
    208      -0.2895      2.00000
    209       2.0168      0.00000
    210       2.0391      0.00000
```

So r²SCAN+rVV10 has the valence top at (0.25, 0, 0) and the conduction bottom at (0, 0, 0.5), and its gap is 1.9843 − (-0.2870) = 2.271 eV. The least direct gap is 2.306 eV, at (0.25, 0.5, 0.5).

A semilocal functional tends to make gaps too narrow, so the levels were calculated again in the hybrid HSE06. A gap needs fewer k-points than a spectrum does. It was run at 500 eV on a 3×1×1 mesh, with the band edges' own points added at no weight where the mesh lacks them. r²SCAN was run first with the same settings and no rVV10, to give the starting orbitals and a gap to compare with.

```
 k-point     3 :       0.2500    0.0000    0.0000
  band No.  band energies     occupation
    207      -0.3863      2.00000
    208      -0.2814      2.00000
    209       2.0315      0.00000
    210       2.0501      0.00000
 k-point     4 :       0.0000    0.0000    0.5000
  band No.  band energies     occupation
    207      -0.3556      2.00000
    208      -0.3349      2.00000
    209       1.9924      0.00000
    210       2.0079      0.00000
```

Its gap is 1.9924 − (-0.2814) = 2.274 eV, and its least direct gap among these few points 2.313 eV. The hybrid then took these settings and cycles.

```
ENCUT = 500
NBANDS = 240
GGA = PE
LHFCALC = True
HFSCREEN = 0.20787
PRECFOCK = Fast
```

```
       N       E                     dE             d eps       ncg     rms          rms(c)
DAV:   1    -0.234083590061E+03   -0.23408E+03   -0.60403E+00  2544   0.783E+00    0.278E+00
DAV:   2    -0.234171460796E+03   -0.87871E-01   -0.67730E-01  3760   0.374E+00    0.253E+00
DAV:   3    -0.234163175326E+03    0.82855E-02   -0.42230E-02  3824   0.932E-01    0.200E+00
DAV:   4    -0.234156062434E+03    0.71129E-02   -0.11685E-02  2848   0.394E-01    0.154E+00
DAV:   5    -0.234153636942E+03    0.24255E-02   -0.80424E-03  1984   0.309E-01    0.119E+00
DAV:   6    -0.234152792318E+03    0.84462E-03   -0.47021E-03  1632   0.296E-01    0.882E-01
DAV:   7    -0.234152342618E+03    0.44970E-03   -0.12005E-03  1184   0.285E-01
   1 F= -.23415234E+03 E0= -.23415234E+03  d E =-.722178E-29
```

These are its levels at every point that was run.

```
 k-point     1 :       0.0000    0.0000    0.0000
  band No.  band energies     occupation
    207      -0.7704      2.00000
    208      -0.6625      2.00000
    209       2.1979      0.00000
    210       2.2088      0.00000
 k-point     2 :       0.3333    0.0000    0.0000
  band No.  band energies     occupation
    207      -0.7780      2.00000
    208      -0.6879      2.00000
    209       2.2601      0.00000
    210       2.2833      0.00000
 k-point     3 :       0.2500    0.0000    0.0000
  band No.  band energies     occupation
    207      -0.7365      2.00000
    208      -0.6455      2.00000
    209       2.2543      0.00000
    210       2.2627      0.00000
 k-point     4 :       0.0000    0.0000    0.5000
  band No.  band energies     occupation
    207      -0.7715      2.00000
    208      -0.6604      2.00000
    209       2.1978      0.00000
    210       2.2099      0.00000
```

The valence top lies at (0.25, 0, 0) and the conduction bottom at (0, 0, 0.5), so the gap is 2.1978 − (-0.6455) = 2.843 eV. Among these points the least direct gap is 2.858 eV, at (0, 0, 0.5). At the same settings the hybrid thus changes the gap by +0.570 eV. Those settings, with no rVV10, a lower cutoff and fewer points, take the gap from r²SCAN+rVV10's 2.271 to 2.274 eV, which no error bar here covers. Against the gap of the spectrum's own bands, HSE06's lies 2.8433 − 2.2713 = 0.5720 eV higher. Moving all their empty levels up by that puts their least direct gap at 2.306 + 0.572 = 2.88 eV.

For an error bar both were run again on a 2×1×1 mesh. First r²SCAN, then HSE06:

```
 k-point     3 :       0.2500    0.0000    0.0000
  band No.  band energies     occupation
    207      -0.3858      2.00000
    208      -0.2825      2.00000
    209       2.0316      0.00000
    210       2.0510      0.00000
 k-point     4 :       0.0000    0.0000    0.5000
  band No.  band energies     occupation
    207      -0.3567      2.00000
    208      -0.3349      2.00000
    209       1.9933      0.00000
    210       2.0084      0.00000
```

```
 k-point     3 :       0.2500    0.0000    0.0000
  band No.  band energies     occupation
    207      -0.7346      2.00000
    208      -0.6447      2.00000
    209       2.2541      0.00000
    210       2.2625      0.00000
 k-point     1 :       0.0000    0.0000    0.0000
  band No.  band energies     occupation
    207      -0.7710      2.00000
    208      -0.6643      2.00000
    209       2.2004      0.00000
    210       2.2114      0.00000
```

Here the gaps are 1.9933 − (-0.2825) = 2.276 eV and 2.2004 − (-0.6447) = 2.845 eV, so the hybrid's change is +0.569 eV. HSE06's gaps on the two meshes differ by |2.8433 − 2.8451| = 0.0018 eV.

Heavy atoms' orbitals make up part of the band edges, so r²SCAN was also run with spinors and spin–orbit coupling, self-consistently on a 2×1×1 mesh with the band edges' own points added. Without the coupling it gave edges that are already printed above. These are the edges with it, where each level holds one electron.

```
 k-point     3 :       0.2500    0.0000    0.0000
  band No.  band energies     occupation
    413      -0.3906      1.00000
    414      -0.3103      1.00000
    415      -0.2729      1.00000
    416      -0.1721      1.00000
    417       1.8735      0.00000
    418       1.9226      0.00000
    419       1.9588      0.00000
    420       1.9662      0.00000
```

The gap goes from 1.9933 − (-0.2825) = 2.276 eV to 1.8735 − (-0.1721) = 2.046 eV, a change of -0.230 eV. Added to HSE06's gap, that gives 2.61 eV. The spectrum below leaves the coupling out.

#### Which transitions are allowed

A transition's oscillator strength along an axis is f = ΔE |r|² / (ħ²/2m), with r the dipole between its two states, read from VASP's file WAVEDER. It is added up over degenerate levels, for one spin. ħ²/2m is 3.810 eV Å². Here and below, physical constants are CODATA's. V1 is the highest filled band and C1 the lowest empty one. Here a transition counts as allowed if f reaches 0.05 along some axis, as forbidden if it stays under 0.001, and as weak in between. These are the lowest at the points of the further run, among those from at most the 11 highest filled bands to at most the 7 lowest empty ones, with r²SCAN+rVV10's own energies.

At (0.25, 0.5, 0.5):

| ΔE (eV) | From | To | r² along x, y, z (Å²) | f along x | f along y | f along z | Kind |
| --- | --- | --- | --- | --- | --- | --- | --- |
| 2.306 | V1 (Br p 92%) | C1 (Te p 45% and Br p 44%) | 0.0600, 0.0071, 0.0016 | 0.0363 | 0.0043 | 0.0009 | weak |
| 2.329 | V1 (Br p 92%) | C2 (Te p 46% and Br p 44%) | 0.0101, 0.0046, 0.0017 | 0.0062 | 0.0028 | 0.0010 | weak |
| 2.340 | V1 (Br p 92%) | C3 (Te p 46% and Br p 44%) | 0.0148, 0.0010, 0.0025 | 0.0091 | 0.0006 | 0.0015 | weak |
| 2.407 | V1 (Br p 92%) | C4 (Br p 46% and Te p 44%) | 0.0073, 0.0012, 0.0046 | 0.0046 | 0.0008 | 0.0029 | weak |
| 2.410 | V2 (Br p 90%) | C1 (Te p 45% and Br p 44%) | 0.0468, 0.0005, 0.0054 | 0.0296 | 0.0003 | 0.0034 | weak |
| 2.433 | V2 (Br p 90%) | C2 (Te p 46% and Br p 44%) | 0.0041, 0.0171, 0.0081 | 0.0026 | 0.0109 | 0.0052 | weak |
| 2.444 | V2 (Br p 90%) | C3 (Te p 46% and Br p 44%) | 0.0091, 0.0023, 0.0063 | 0.0058 | 0.0015 | 0.0040 | weak |
| 2.511 | V2 (Br p 90%) | C4 (Br p 46% and Te p 44%) | 0.0478, 0.0128, 0.0036 | 0.0315 | 0.0084 | 0.0024 | weak |
| 2.556 | V3 (Br p 92%) | C1 (Te p 45% and Br p 44%) | 0.0446, 0.0097, 0.0159 | 0.0299 | 0.0065 | 0.0106 | weak |
| 2.564 | V1 (Br p 92%) | C5 (Br p 43% and Te p 43%) | 0.0896, 0.0589, 0.0123 | 0.0603 | 0.0397 | 0.0083 | allowed |
| 2.579 | V3 (Br p 92%) | C2 (Te p 46% and Br p 44%) | 0.0100, 0.0039, 0.0088 | 0.0067 | 0.0027 | 0.0060 | weak |
| 2.590 | V3 (Br p 92%) | C3 (Te p 46% and Br p 44%) | 0.0137, 0.0134, 0.0046 | 0.0093 | 0.0091 | 0.0031 | weak |

At (0.25, 0, 0):

| ΔE (eV) | From | To | r² along x, y, z (Å²) | f along x | f along y | f along z | Kind |
| --- | --- | --- | --- | --- | --- | --- | --- |
| 2.309 | V1 (Br p 92%) | C1 (Br p 44% and Te p 44%) | 0.0730, 0.0017, 0.0027 | 0.0442 | 0.0011 | 0.0016 | weak |
| 2.329 | V1 (Br p 92%) | C2 (Te p 46% and Br p 44%) | 0.0036, 0.0004, 0.0024 | 0.0022 | 0.0003 | 0.0015 | weak |
| 2.355 | V1 (Br p 92%) | C3 (Te p 47% and Br p 44%) | 0.0116, 0.0062, 0.0003 | 0.0072 | 0.0038 | 0.0002 | weak |
| 2.404 | V1 (Br p 92%) | C4 (Br p 46% and Te p 44%) | 0.0101, 0.0038, 0.0001 | 0.0064 | 0.0024 | 0.0001 | weak |
| 2.413 | V2 (Br p 90%) | C1 (Br p 44% and Te p 44%) | 0.0004, 0.0043, 0.0089 | 0.0003 | 0.0027 | 0.0057 | weak |
| 2.434 | V2 (Br p 90%) | C2 (Te p 46% and Br p 44%) | 0.0226, 0.0231, 0.0061 | 0.0144 | 0.0147 | 0.0039 | weak |
| 2.459 | V2 (Br p 90%) | C3 (Te p 47% and Br p 44%) | 0.0228, 0.0005, 0.0066 | 0.0147 | 0.0003 | 0.0043 | weak |
| 2.508 | V2 (Br p 90%) | C4 (Br p 46% and Te p 44%) | 0.0516, 0.0109, 0.0137 | 0.0339 | 0.0072 | 0.0090 | weak |
| 2.564 | V3 (Br p 92%) | C1 (Br p 44% and Te p 44%) | 0.0770, 0.0257, 0.0221 | 0.0518 | 0.0173 | 0.0149 | allowed |
| 2.569 | V1 (Br p 92%) | C5 (Br p 43% and Te p 43%) | 0.0860, 0.0750, 0.0126 | 0.0580 | 0.0505 | 0.0085 | allowed |
| 2.584 | V3 (Br p 92%) | C2 (Te p 46% and Br p 44%) | 0.0152, 0.0024, 0.0010 | 0.0103 | 0.0016 | 0.0007 | weak |
| 2.593 | V1 (Br p 92%) | C6 (Br p 45% and Te p 42%) | 0.0153, 0.0231, 0.0106 | 0.0104 | 0.0157 | 0.0073 | weak |

At (0, 0, 0.5):

| ΔE (eV) | From | To | r² along x, y, z (Å²) | f along x | f along y | f along z | Kind |
| --- | --- | --- | --- | --- | --- | --- | --- |
| 2.325 | V1 (Br p 96%) | C1 (Te p 48% and Br p 43%) | 0.0017, 0.0026, 0.0008 | 0.0010 | 0.0016 | 0.0005 | weak |
| 2.342 | V1 (Br p 96%) | C2 (Te p 47% and Br p 43%) | 0.0261, 0.0073, 0.0043 | 0.0160 | 0.0045 | 0.0026 | weak |
| 2.346 | V2 (Br p 88%) | C1 (Te p 48% and Br p 43%) | 0.0058, 0.0025, 0.0000 | 0.0036 | 0.0015 | 0.0000 | weak |
| 2.362 | V2 (Br p 88%) | C2 (Te p 47% and Br p 43%) | 0.0137, 0.0030, 0.0000 | 0.0085 | 0.0019 | 0.0000 | weak |
| 2.368 | V1 (Br p 96%) | C3 (Br p 44% and Te p 44%) | 0.0535, 0.0527, 0.0014 | 0.0332 | 0.0328 | 0.0008 | weak |
| 2.389 | V2 (Br p 88%) | C3 (Br p 44% and Te p 44%) | 0.0660, 0.0428, 0.0028 | 0.0413 | 0.0268 | 0.0017 | weak |
| 2.440 | V1 (Br p 96%) | C4 (Br p 46% and Te p 43%) | 0.0001, 0.0015, 0.0039 | 0.0001 | 0.0010 | 0.0025 | weak |
| 2.447 | V3 (Br p 93%) | C1 (Te p 48% and Br p 43%) | 0.0226, 0.0213, 0.0051 | 0.0145 | 0.0137 | 0.0033 | weak |
| 2.460 | V2 (Br p 88%) | C4 (Br p 46% and Te p 43%) | 0.0019, 0.0015, 0.0010 | 0.0013 | 0.0010 | 0.0007 | weak |
| 2.463 | V3 (Br p 93%) | C2 (Te p 47% and Br p 43%) | 0.0016, 0.0019, 0.0007 | 0.0010 | 0.0012 | 0.0005 | weak |
| 2.463 | V4 (Br p 91%) | C1 (Te p 48% and Br p 43%) | 0.0232, 0.0235, 0.0020 | 0.0150 | 0.0152 | 0.0013 | weak |
| 2.479 | V4 (Br p 91%) | C2 (Te p 47% and Br p 43%) | 0.0306, 0.0025, 0.0004 | 0.0199 | 0.0016 | 0.0002 | weak |

At Γ:

| ΔE (eV) | From | To | r² along x, y, z (Å²) | f along x | f along y | f along z | Kind |
| --- | --- | --- | --- | --- | --- | --- | --- |
| 2.326 | V1 (Br p 96%) | C1 (Te p 47% and Br p 43%) | 0.0001, 0.0000, 0.0016 | 0.0001 | 0.0000 | 0.0010 | forbidden |
| 2.339 | V1 (Br p 96%) | C2 (Te p 47% and Br p 43%) | 0.0242, 0.0034, 0.0016 | 0.0149 | 0.0021 | 0.0010 | weak |
| 2.348 | V2 (Br p 88%) | C1 (Te p 47% and Br p 43%) | 0.0025, 0.0040, 0.0001 | 0.0015 | 0.0025 | 0.0000 | weak |
| 2.361 | V2 (Br p 88%) | C2 (Te p 47% and Br p 43%) | 0.0285, 0.0051, 0.0000 | 0.0177 | 0.0032 | 0.0000 | weak |
| 2.375 | V1 (Br p 96%) | C3 (Br p 44% and Te p 44%) | 0.0622, 0.0621, 0.0003 | 0.0388 | 0.0387 | 0.0002 | weak |
| 2.397 | V2 (Br p 88%) | C3 (Br p 44% and Te p 44%) | 0.0547, 0.0299, 0.0001 | 0.0344 | 0.0188 | 0.0001 | weak |
| 2.440 | V1 (Br p 96%) | C4 (Br p 46% and Te p 43%) | 0.0005, 0.0050, 0.0073 | 0.0003 | 0.0032 | 0.0047 | weak |
| 2.446 | V3 (Br p 93%) | C1 (Te p 47% and Br p 43%) | 0.0144, 0.0182, 0.0036 | 0.0093 | 0.0117 | 0.0023 | weak |
| 2.460 | V3 (Br p 93%) | C2 (Te p 47% and Br p 43%) | 0.0001, 0.0015, 0.0014 | 0.0001 | 0.0010 | 0.0009 | forbidden |
| 2.462 | V2 (Br p 88%) | C4 (Br p 46% and Te p 43%) | 0.0000, 0.0001, 0.0010 | 0.0000 | 0.0001 | 0.0006 | forbidden |
| 2.464 | V4 (Br p 90%) | C1 (Te p 47% and Br p 43%) | 0.0122, 0.0133, 0.0001 | 0.0079 | 0.0086 | 0.0000 | weak |
| 2.478 | V4 (Br p 90%) | C2 (Te p 47% and Br p 43%) | 0.0260, 0.0025, 0.0080 | 0.0169 | 0.0016 | 0.0052 | weak |

The lowest transition, at (0.25, 0.5, 0.5), goes from Br p 92% to Te p 45% and Br p 44%. It is weak, with f = 0.036 along x. The lowest allowed one at the points listed lies 0.254 eV higher, at Γ.

#### The spectrum

These are rows of VASP's imaginary part, every 0.1 eV and then every 0.5, on the 4×2×2 mesh, from just under the gap, before any shift.

```
  frequency dependent IMAGINARY DIELECTRIC FUNCTION (independent particle, no local field effects) density-density
     E(ev)      X         Y         Z
    2.100000    0.001504    0.000178    0.000076
    2.200000    0.044794    0.008068    0.002807
    2.300000    0.252329    0.076516    0.023817
    2.400000    0.519141    0.198513    0.084931
    2.500000    1.055909    0.308836    0.186164
    2.600000    1.764417    0.592267    0.454066
    2.700000    2.859935    0.962177    0.969521
    2.800000    3.708834    1.233605    1.598019
    2.900000    3.480164    1.499325    2.297434
    3.000000    2.889032    1.941658    2.643752
    3.100000    2.586271    2.744585    3.160692
    3.200000    2.978108    3.715189    3.859286
    3.300000    3.488102    4.564715    5.022785
    3.400000    3.934472    5.722704    6.688680
    3.500000    4.504357    6.101804    7.763752
    3.600000    5.674525    5.504549    6.661642
    3.700000    7.375276    5.371855    5.157343
    3.800000    5.812513    5.054370    4.438872
    3.900000    4.126134    4.652752    4.126603
    4.000000    4.659704    4.730486    4.075933
    4.100000    4.535838    4.240636    4.105686
    4.200000    3.990584    3.570354    4.271797
    4.300000    4.113193    3.434301    4.199936
    4.400000    4.272280    3.511118    3.842766
    4.500000    4.416568    3.460846    3.439410
    4.600000    4.532186    3.230793    3.299351
    4.700000    4.506687    3.024570    3.287666
    4.800000    4.092018    2.820182    3.412267
    4.900000    3.516031    2.580132    3.228037
    5.000000    3.209594    2.471698    3.009116
    5.100000    3.083773    2.372953    2.484982
    5.200000    2.908983    2.192060    2.146693
    5.300000    2.707109    2.198642    1.919345
    5.400000    2.508623    2.182626    1.927096
    5.500000    2.376651    2.087708    2.130665
    5.600000    2.324083    2.007843    2.242357
    5.700000    2.255624    2.096062    2.150446
    5.800000    2.127611    2.036282    1.890752
    5.900000    2.030227    1.848105    1.633880
    6.000000    1.962852    1.722833    1.439628
    6.100000    1.717361    1.570862    1.355342
    6.200000    1.511718    1.544479    1.369095
    6.300000    1.419739    1.677184    1.365656
    6.400000    1.494946    1.960226    1.363504
    6.500000    1.526052    1.942176    1.413526
    6.600000    1.401478    1.848982    1.437314
    6.700000    1.328639    1.855133    1.457591
    6.800000    1.512711    2.288882    1.678113
    6.900000    1.715638    2.600955    1.824011
    7.000000    1.973440    2.476934    1.790497
    7.100000    2.242870    2.351686    1.913951
    7.200000    2.389392    2.073257    2.143942
    7.300000    2.460279    2.131424    2.332589
    7.400000    2.718370    2.565766    2.637020
    7.500000    2.928881    2.901940    2.856245
    7.600000    2.643455    3.134827    3.187659
    7.700000    2.646826    3.269361    3.475136
    7.800000    2.801009    3.050792    3.393476
    7.900000    2.928676    2.896130    3.157319
    8.000000    2.909145    2.884576    2.931497
    8.100000    2.949231    2.809168    2.747241
    8.200000    3.080694    2.666605    2.666563
    8.300000    3.172152    2.657321    2.694524
    8.400000    3.213037    2.751744    2.792332
    8.500000    3.337241    2.976754    2.926492
    8.600000    3.444604    3.150806    3.022185
    8.700000    3.563172    3.340882    3.188320
    8.800000    3.688715    3.626783    3.400334
    8.900000    3.857422    3.785848    3.670942
    9.000000    3.920558    3.797639    3.804776
    9.100000    3.820158    3.727952    3.769167
    9.200000    3.788448    3.783693    3.874852
    9.300000    3.807112    3.870519    3.951865
    9.400000    3.836893    3.981680    4.012661
    9.500000    3.798254    4.080522    3.951247
    9.600000    3.774930    3.896405    3.822202
    9.700000    3.777392    3.737495    3.692038
    9.800000    3.686960    3.669112    3.573064
    9.900000    3.550970    3.566656    3.493718
   10.000000    3.419599    3.465082    3.361281
   10.100000    3.263251    3.373472    3.354162
   10.200000    3.108259    3.238473    3.331915
   10.300000    3.006079    3.130172    3.163454
   10.400000    2.899323    3.024894    3.020617
   10.500000    2.842273    2.899165    2.966099
   10.600000    2.827728    2.850395    2.868309
   10.700000    2.782742    2.809645    2.806704
   10.800000    2.735543    2.766293    2.799094
   10.900000    2.678803    2.731683    2.792080
   11.000000    2.618109    2.692930    2.757845
   11.100000    2.584591    2.634733    2.626468
   11.200000    2.547280    2.602078    2.563276
   11.300000    2.508214    2.584982    2.603001
   11.400000    2.519809    2.566794    2.653633
   11.500000    2.541921    2.551379    2.651749
   11.600000    2.514785    2.522758    2.646328
   11.700000    2.493892    2.507593    2.647182
   11.800000    2.461358    2.512629    2.697992
   11.900000    2.461190    2.502233    2.711827
   12.000000    2.473326    2.557354    2.644600
   12.100000    2.496324    2.570306    2.595183
   12.200000    2.517940    2.553765    2.569056
   12.300000    2.443358    2.540545    2.516622
   12.500000    2.360509    2.482177    2.484321
   13.000000    2.252843    2.358225    2.293132
   13.500000    1.956408    1.983386    1.981444
   14.000000    1.569353    1.701873    1.698843
   14.500000    1.339151    1.379888    1.418250
   15.000000    1.198887    1.193326    1.248975
   15.500000    1.045460    1.066773    1.061582
   16.000000    0.961345    0.935387    0.936843
   16.500000    0.862305    0.882354    0.853420
   17.000000    0.841330    0.854173    0.846686
   17.500000    0.760560    0.766817    0.767176
   18.000000    0.705264    0.710154    0.693920
   18.500000    0.659820    0.682719    0.660871
   19.000000    0.622010    0.614568    0.591638
   19.500000    0.581552    0.583001    0.550473
   20.000000    0.521135    0.498600    0.493841
   20.500000    0.437581    0.448703    0.446501
   21.000000    0.403611    0.418870    0.416837
   21.500000    0.384989    0.401487    0.387378
   22.000000    0.352850    0.361173    0.352281
   22.500000    0.303416    0.313535    0.320579
   23.000000    0.271172    0.276215    0.280081
   23.500000    0.243218    0.244804    0.250491
   24.000000    0.213928    0.211087    0.218143
```

Every transition under 30 eV was moved up by the 0.572 eV that brings the gap to HSE06's, with its dipole kept, and ε₁ was found again. That takes the mean static permittivity from 4.57 to 4.24, with principal values from 4.13 to 4.43.

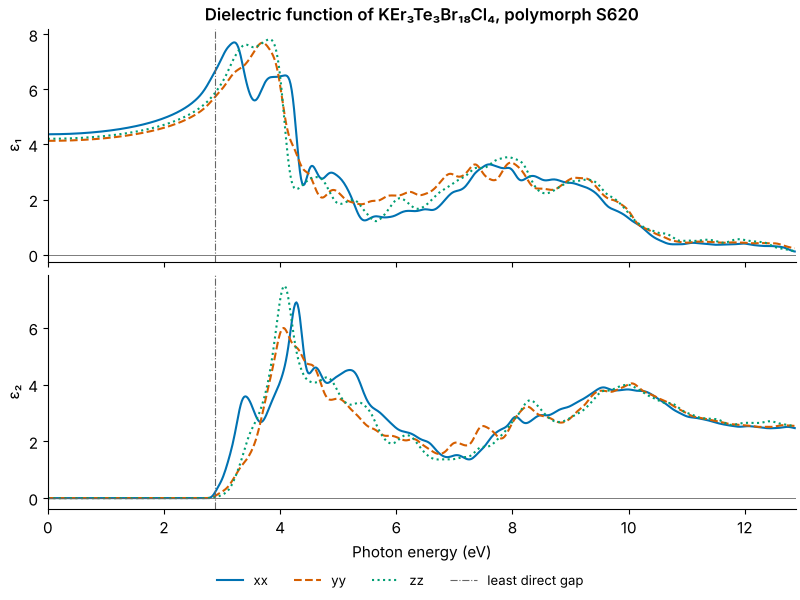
The real (top) and imaginary (bottom) diagonal parts of the dielectric tensor from independent transitions in r²SCAN+rVV10, moved up by 0.57 eV to HSE06's gap, smoothed by 0.05 eV.

The table gives the tensor that results, in the axes above, each value as a mean over 0.02 eV. The complex index is n + ik = √ε, the absorption coefficient is α = 4πk/λ, and the reflectance face on is |(√ε − 1)/(√ε + 1)|². In the table n, k and α are those of the mean of the tensor's diagonal, and R is the mean over its three principal polarisations.

| Energy (eV) | ε₁ xx | ε₁ yy | ε₁ zz | ε₁ xy | ε₁ xz | ε₁ yz | ε₂ xx | ε₂ yy | ε₂ zz | ε₂ xy | ε₂ xz | ε₂ yz | n | k | α (1/µm) | R (%) |
| --- | --- | --- | --- | --- | --- | --- | --- | --- | --- | --- | --- | --- | --- | --- | --- | --- |
| 0.0 | 4.37 | 4.13 | 4.21 | -0.02 | 0.12 | -0.01 | 0.00 | 0.00 | 0.00 | 0.00 | 0.00 | 0.00 | 2.058 | 0.000 | 0.00 | 12.0 |
| 0.5 | 4.40 | 4.15 | 4.23 | -0.02 | 0.12 | -0.01 | 0.00 | 0.00 | 0.00 | 0.00 | 0.00 | 0.00 | 2.064 | 0.000 | 0.00 | 12.1 |
| 1.0 | 4.49 | 4.23 | 4.31 | -0.02 | 0.13 | -0.01 | 0.00 | 0.00 | 0.00 | 0.00 | 0.00 | 0.00 | 2.084 | 0.000 | 0.00 | 12.3 |
| 1.5 | 4.66 | 4.37 | 4.46 | -0.03 | 0.15 | -0.01 | 0.00 | 0.00 | 0.00 | 0.00 | 0.00 | 0.00 | 2.120 | 0.000 | 0.00 | 12.9 |
| 1.9 | 4.88 | 4.55 | 4.65 | -0.03 | 0.18 | -0.01 | 0.00 | 0.00 | 0.00 | 0.00 | 0.00 | 0.00 | 2.166 | 0.000 | 0.00 | 13.6 |
| 2.0 | 4.95 | 4.60 | 4.71 | -0.03 | 0.19 | -0.01 | 0.00 | 0.00 | 0.00 | 0.00 | 0.00 | 0.00 | 2.181 | 0.000 | 0.00 | 13.8 |
| 2.1 | 5.04 | 4.67 | 4.78 | -0.03 | 0.20 | -0.01 | 0.00 | 0.00 | 0.00 | 0.00 | 0.00 | 0.00 | 2.197 | 0.000 | 0.00 | 14.0 |
| 2.2 | 5.13 | 4.74 | 4.86 | -0.03 | 0.21 | -0.01 | 0.00 | 0.00 | 0.00 | 0.00 | 0.00 | 0.00 | 2.216 | 0.000 | 0.00 | 14.3 |
| 2.3 | 5.24 | 4.82 | 4.95 | -0.03 | 0.22 | -0.01 | 0.00 | 0.00 | 0.00 | 0.00 | 0.00 | 0.00 | 2.237 | 0.000 | 0.00 | 14.6 |
| 2.4 | 5.37 | 4.92 | 5.05 | -0.03 | 0.24 | -0.01 | 0.00 | 0.00 | 0.00 | 0.00 | 0.00 | 0.00 | 2.261 | 0.000 | 0.00 | 14.9 |
| 2.5 | 5.53 | 5.03 | 5.16 | -0.04 | 0.26 | -0.01 | 0.00 | 0.00 | 0.00 | 0.00 | 0.00 | 0.00 | 2.289 | 0.000 | 0.00 | 15.3 |
| 2.6 | 5.72 | 5.16 | 5.30 | -0.04 | 0.29 | -0.01 | 0.00 | 0.00 | 0.00 | 0.00 | 0.00 | 0.00 | 2.322 | 0.000 | 0.00 | 15.8 |
| 2.7 | 5.98 | 5.32 | 5.46 | -0.03 | 0.33 | 0.00 | 0.00 | 0.00 | 0.00 | 0.00 | 0.00 | 0.00 | 2.364 | 0.000 | 0.00 | 16.4 |
| 2.8 | 6.35 | 5.53 | 5.66 | -0.02 | 0.38 | 0.00 | 0.00 | 0.00 | 0.00 | 0.00 | 0.00 | 0.00 | 2.418 | 0.000 | 0.00 | 17.2 |
| 2.9 | 6.72 | 5.78 | 5.92 | -0.05 | 0.44 | 0.01 | 0.32 | 0.11 | 0.04 | 0.09 | 0.02 | 0.00 | 2.479 | 0.031 | 0.92 | 18.0 |
| 3.0 | 7.16 | 6.00 | 6.24 | -0.17 | 0.55 | 0.02 | 0.62 | 0.22 | 0.11 | 0.06 | 0.03 | 0.02 | 2.544 | 0.063 | 1.90 | 18.9 |
| 3.1 | 7.55 | 6.31 | 6.64 | -0.20 | 0.73 | 0.02 | 1.27 | 0.38 | 0.23 | -0.03 | 0.11 | 0.04 | 2.617 | 0.120 | 3.76 | 20.0 |
| 3.2 | 7.75 | 6.60 | 7.13 | -0.25 | 0.96 | -0.01 | 2.00 | 0.69 | 0.59 | -0.13 | 0.38 | 0.12 | 2.684 | 0.203 | 6.59 | 21.1 |
| 3.3 | 7.52 | 6.75 | 7.46 | -0.09 | 0.92 | -0.16 | 3.22 | 1.05 | 1.13 | -0.39 | 0.92 | 0.10 | 2.711 | 0.332 | 11.10 | 22.0 |
| 3.4 | 6.37 | 6.89 | 7.67 | 0.25 | 0.51 | -0.16 | 3.68 | 1.29 | 1.81 | -0.21 | 1.31 | -0.05 | 2.675 | 0.422 | 14.56 | 22.1 |
| 3.5 | 5.65 | 7.19 | 7.53 | 0.17 | -0.10 | -0.07 | 3.35 | 1.61 | 2.41 | 0.03 | 1.39 | -0.10 | 2.647 | 0.464 | 16.47 | 22.1 |
| 3.6 | 5.57 | 7.54 | 7.55 | 0.11 | -0.52 | -0.01 | 2.75 | 2.13 | 2.77 | 0.10 | 1.05 | -0.05 | 2.667 | 0.478 | 17.43 | 22.2 |
| 3.7 | 6.11 | 7.75 | 7.69 | -0.01 | -0.63 | -0.05 | 2.63 | 3.02 | 3.33 | 0.21 | 0.74 | 0.01 | 2.735 | 0.548 | 20.54 | 23.3 |
| 3.8 | 6.45 | 7.52 | 7.84 | -0.26 | -0.77 | -0.12 | 3.13 | 3.95 | 4.12 | 0.17 | 0.54 | -0.02 | 2.779 | 0.672 | 25.88 | 24.6 |
| 3.9 | 6.44 | 7.19 | 7.76 | -0.35 | -0.86 | -0.17 | 3.61 | 4.83 | 5.44 | -0.12 | 0.06 | -0.10 | 2.796 | 0.827 | 32.70 | 25.8 |
| 4.0 | 6.47 | 6.22 | 6.67 | -0.16 | -0.46 | -0.10 | 4.08 | 5.96 | 7.13 | -0.38 | -0.42 | -0.26 | 2.746 | 1.042 | 42.23 | 27.3 |
| 4.1 | 6.53 | 4.67 | 4.14 | 0.29 | 0.19 | 0.07 | 4.74 | 5.99 | 7.68 | -0.31 | -0.35 | -0.23 | 2.560 | 1.199 | 49.84 | 27.9 |
| 4.2 | 6.27 | 4.02 | 2.43 | 0.16 | 0.42 | 0.12 | 6.25 | 5.41 | 6.17 | 0.40 | 0.12 | -0.20 | 2.402 | 1.237 | 52.67 | 27.3 |
| 4.3 | 3.75 | 3.58 | 2.36 | -0.67 | 0.34 | 0.19 | 7.27 | 5.33 | 4.90 | -0.22 | 0.47 | -0.10 | 2.225 | 1.312 | 57.17 | 26.5 |
| 4.4 | 2.15 | 3.01 | 2.55 | 0.46 | 0.08 | 0.09 | 5.06 | 4.87 | 4.32 | -0.69 | 0.72 | -0.09 | 1.997 | 1.189 | 53.04 | 23.2 |
| 4.5 | 3.27 | 2.99 | 2.76 | 0.51 | -0.22 | 0.25 | 4.23 | 4.70 | 4.10 | 0.51 | 0.67 | -0.20 | 2.035 | 1.067 | 48.65 | 21.4 |
| 4.6 | 3.15 | 2.41 | 2.81 | -0.51 | -0.34 | 0.44 | 4.71 | 4.64 | 4.06 | 0.34 | 0.55 | 0.03 | 2.008 | 1.113 | 51.90 | 22.2 |
| 4.7 | 2.68 | 2.01 | 2.81 | -0.29 | -0.40 | 0.34 | 4.36 | 4.04 | 4.14 | -0.32 | 0.45 | 0.33 | 1.920 | 1.089 | 51.86 | 21.0 |
| 4.8 | 2.90 | 2.17 | 2.51 | -0.01 | -0.41 | 0.03 | 3.98 | 3.49 | 4.29 | -0.20 | 0.41 | 0.45 | 1.895 | 1.034 | 50.30 | 19.8 |
| 4.9 | 3.00 | 2.39 | 2.06 | -0.07 | -0.49 | -0.18 | 4.18 | 3.46 | 4.13 | -0.18 | 0.35 | 0.28 | 1.888 | 1.039 | 51.62 | 20.0 |
| 5.0 | 2.85 | 2.28 | 1.81 | 0.01 | -0.45 | -0.19 | 4.30 | 3.52 | 3.73 | -0.22 | 0.28 | 0.11 | 1.845 | 1.044 | 52.90 | 19.8 |
| 5.1 | 2.62 | 2.03 | 1.88 | 0.05 | -0.51 | -0.14 | 4.46 | 3.42 | 3.39 | -0.21 | 0.35 | 0.05 | 1.805 | 1.040 | 53.78 | 19.3 |
| 5.2 | 2.22 | 1.91 | 1.96 | 0.10 | -0.69 | -0.13 | 4.53 | 3.16 | 3.28 | -0.17 | 0.28 | 0.03 | 1.763 | 1.036 | 54.63 | 19.1 |
| 5.3 | 1.68 | 1.87 | 2.00 | 0.12 | -0.81 | -0.11 | 4.44 | 2.98 | 3.33 | -0.14 | 0.06 | 0.00 | 1.715 | 1.045 | 56.13 | 19.2 |
| 5.4 | 1.23 | 1.81 | 1.72 | 0.11 | -0.74 | -0.10 | 3.92 | 2.75 | 3.38 | -0.11 | -0.21 | -0.01 | 1.628 | 1.030 | 56.36 | 18.6 |
| 5.5 | 1.25 | 1.89 | 1.48 | 0.11 | -0.58 | -0.09 | 3.40 | 2.52 | 3.17 | -0.15 | -0.34 | -0.02 | 1.571 | 0.964 | 53.76 | 17.0 |
| 5.6 | 1.39 | 1.97 | 1.21 | 0.24 | -0.41 | -0.08 | 3.16 | 2.46 | 2.88 | -0.13 | -0.41 | -0.01 | 1.539 | 0.920 | 52.23 | 15.9 |
| 5.7 | 1.39 | 1.94 | 1.23 | 0.24 | -0.25 | -0.13 | 3.06 | 2.32 | 2.37 | 0.04 | -0.38 | -0.03 | 1.503 | 0.859 | 49.61 | 14.3 |
| 5.8 | 1.34 | 2.09 | 1.45 | 0.10 | -0.15 | -0.10 | 2.85 | 2.18 | 2.06 | 0.08 | -0.29 | -0.10 | 1.499 | 0.788 | 46.32 | 12.8 |
| 5.9 | 1.37 | 2.16 | 1.75 | 0.05 | -0.20 | -0.07 | 2.65 | 2.21 | 1.90 | 0.04 | -0.22 | -0.10 | 1.520 | 0.742 | 44.36 | 12.0 |
| 6.0 | 1.43 | 2.13 | 2.02 | 0.01 | -0.19 | -0.08 | 2.45 | 2.16 | 1.97 | -0.02 | -0.31 | -0.12 | 1.539 | 0.712 | 43.32 | 11.6 |
| 6.1 | 1.55 | 2.16 | 2.06 | 0.05 | -0.05 | -0.03 | 2.35 | 2.05 | 2.19 | -0.08 | -0.32 | -0.21 | 1.557 | 0.706 | 43.63 | 11.5 |
| 6.2 | 1.60 | 2.29 | 1.88 | 0.13 | 0.02 | 0.11 | 2.31 | 2.02 | 2.24 | -0.11 | -0.19 | -0.18 | 1.554 | 0.705 | 44.29 | 11.7 |
| 6.3 | 1.57 | 2.25 | 1.69 | 0.21 | -0.03 | 0.15 | 2.24 | 2.11 | 2.10 | -0.05 | -0.15 | -0.08 | 1.527 | 0.704 | 44.92 | 11.4 |
| 6.4 | 1.59 | 2.13 | 1.65 | 0.22 | -0.03 | 0.13 | 2.09 | 1.97 | 1.81 | 0.05 | -0.15 | -0.01 | 1.491 | 0.656 | 42.57 | 10.2 |
| 6.5 | 1.66 | 2.21 | 1.77 | 0.18 | -0.01 | 0.11 | 2.02 | 1.81 | 1.57 | 0.12 | -0.14 | 0.03 | 1.497 | 0.601 | 39.58 | 9.3 |
| 6.6 | 1.60 | 2.28 | 1.97 | 0.11 | -0.01 | 0.06 | 1.91 | 1.68 | 1.41 | 0.14 | -0.10 | 0.08 | 1.503 | 0.554 | 37.06 | 8.7 |
| 6.7 | 1.67 | 2.49 | 2.19 | 0.07 | -0.03 | -0.02 | 1.64 | 1.55 | 1.35 | 0.12 | -0.09 | 0.07 | 1.535 | 0.493 | 33.51 | 8.1 |
| 6.8 | 1.89 | 2.74 | 2.34 | 0.09 | -0.04 | -0.06 | 1.47 | 1.56 | 1.38 | 0.08 | -0.10 | 0.01 | 1.593 | 0.462 | 31.82 | 8.2 |
| 6.9 | 2.14 | 2.96 | 2.46 | 0.17 | 0.00 | -0.06 | 1.43 | 1.75 | 1.36 | 0.15 | -0.11 | -0.05 | 1.653 | 0.458 | 32.02 | 8.8 |
| 7.0 | 2.30 | 2.89 | 2.62 | 0.04 | 0.01 | 0.00 | 1.52 | 1.99 | 1.37 | 0.33 | -0.06 | -0.12 | 1.684 | 0.483 | 34.24 | 9.4 |
| 7.1 | 2.33 | 2.81 | 2.75 | -0.19 | -0.01 | 0.14 | 1.51 | 1.92 | 1.43 | 0.25 | -0.09 | -0.09 | 1.690 | 0.478 | 34.43 | 9.5 |
| 7.2 | 2.48 | 2.93 | 2.85 | -0.20 | 0.06 | 0.15 | 1.37 | 1.84 | 1.44 | 0.03 | -0.07 | 0.06 | 1.720 | 0.451 | 32.90 | 9.5 |
| 7.3 | 2.81 | 3.24 | 3.08 | -0.03 | 0.06 | 0.04 | 1.36 | 1.93 | 1.50 | -0.01 | 0.03 | 0.13 | 1.800 | 0.444 | 32.82 | 10.4 |
| 7.4 | 3.06 | 3.28 | 3.18 | 0.00 | -0.02 | -0.06 | 1.58 | 2.42 | 1.74 | 0.16 | 0.09 | 0.09 | 1.855 | 0.516 | 38.72 | 11.9 |
| 7.5 | 3.20 | 2.90 | 3.12 | -0.24 | -0.11 | -0.07 | 1.76 | 2.57 | 1.82 | 0.20 | 0.09 | 0.04 | 1.839 | 0.558 | 42.39 | 12.3 |
| 7.6 | 3.30 | 2.75 | 3.25 | -0.34 | -0.20 | -0.13 | 2.06 | 2.45 | 1.81 | -0.06 | 0.03 | 0.02 | 1.850 | 0.569 | 43.81 | 12.5 |
| 7.7 | 3.22 | 2.66 | 3.43 | -0.19 | -0.20 | -0.12 | 2.29 | 2.28 | 1.97 | -0.20 | -0.07 | -0.13 | 1.856 | 0.587 | 45.84 | 12.7 |
| 7.8 | 3.14 | 2.91 | 3.49 | -0.11 | -0.18 | 0.01 | 2.43 | 2.04 | 2.20 | -0.24 | -0.06 | -0.17 | 1.879 | 0.592 | 46.76 | 13.0 |
| 7.9 | 3.14 | 3.30 | 3.55 | 0.01 | -0.33 | 0.12 | 2.49 | 2.24 | 2.41 | -0.26 | -0.10 | -0.12 | 1.927 | 0.618 | 49.47 | 13.9 |
| 8.0 | 3.12 | 3.36 | 3.51 | 0.07 | -0.34 | 0.14 | 2.83 | 2.68 | 2.71 | -0.23 | -0.43 | -0.01 | 1.954 | 0.701 | 56.82 | 15.2 |
| 8.1 | 2.69 | 3.19 | 3.44 | 0.23 | 0.02 | 0.05 | 2.86 | 2.96 | 2.93 | -0.28 | -0.57 | 0.07 | 1.919 | 0.760 | 62.38 | 15.7 |
| 8.2 | 2.72 | 2.96 | 3.28 | 0.41 | 0.25 | -0.04 | 2.61 | 3.21 | 3.29 | -0.02 | -0.42 | -0.02 | 1.902 | 0.797 | 66.27 | 16.1 |
| 8.3 | 2.86 | 2.56 | 2.82 | 0.23 | 0.36 | 0.04 | 2.68 | 3.23 | 3.50 | 0.22 | -0.25 | -0.09 | 1.859 | 0.843 | 70.94 | 16.4 |
| 8.4 | 2.85 | 2.38 | 2.41 | 0.04 | 0.34 | 0.10 | 2.86 | 2.99 | 3.34 | 0.16 | -0.05 | -0.08 | 1.808 | 0.847 | 72.15 | 16.0 |
| 8.5 | 2.72 | 2.40 | 2.24 | 0.08 | 0.22 | 0.20 | 2.94 | 2.89 | 3.09 | 0.10 | 0.01 | 0.00 | 1.776 | 0.837 | 72.14 | 15.6 |
| 8.6 | 2.69 | 2.37 | 2.21 | 0.03 | 0.23 | 0.13 | 2.90 | 2.86 | 2.87 | 0.20 | -0.01 | 0.16 | 1.758 | 0.818 | 71.32 | 15.1 |
| 8.7 | 2.74 | 2.34 | 2.31 | -0.11 | 0.26 | -0.01 | 2.98 | 2.77 | 2.71 | 0.16 | 0.08 | 0.16 | 1.762 | 0.800 | 70.56 | 14.8 |
| 8.8 | 2.70 | 2.44 | 2.44 | -0.12 | 0.19 | -0.07 | 3.12 | 2.65 | 2.67 | 0.04 | 0.18 | 0.07 | 1.776 | 0.792 | 70.61 | 14.7 |
| 8.9 | 2.62 | 2.61 | 2.57 | -0.08 | 0.11 | -0.06 | 3.18 | 2.68 | 2.72 | 0.02 | 0.21 | 0.01 | 1.798 | 0.795 | 71.69 | 15.0 |
| 9.0 | 2.61 | 2.76 | 2.66 | -0.09 | 0.03 | -0.04 | 3.24 | 2.80 | 2.83 | -0.02 | 0.22 | -0.02 | 1.825 | 0.810 | 73.88 | 15.5 |
| 9.1 | 2.57 | 2.80 | 2.67 | -0.02 | -0.05 | 0.00 | 3.37 | 3.04 | 2.96 | -0.07 | 0.20 | -0.04 | 1.843 | 0.848 | 78.18 | 16.3 |
| 9.2 | 2.49 | 2.77 | 2.71 | 0.04 | -0.09 | 0.03 | 3.47 | 3.18 | 3.05 | 0.00 | 0.14 | -0.02 | 1.849 | 0.875 | 81.56 | 16.8 |
| 9.3 | 2.41 | 2.77 | 2.73 | -0.01 | -0.10 | 0.03 | 3.60 | 3.43 | 3.25 | 0.04 | 0.09 | -0.01 | 1.866 | 0.918 | 86.51 | 17.6 |
| 9.4 | 2.30 | 2.57 | 2.68 | -0.06 | -0.08 | 0.04 | 3.74 | 3.69 | 3.47 | 0.00 | 0.06 | 0.00 | 1.862 | 0.975 | 92.89 | 18.6 |
| 9.5 | 2.10 | 2.31 | 2.51 | -0.02 | -0.07 | 0.03 | 3.89 | 3.79 | 3.73 | -0.06 | 0.08 | 0.02 | 1.837 | 1.034 | 99.60 | 19.4 |
| 9.6 | 1.82 | 2.08 | 2.22 | 0.02 | -0.10 | 0.02 | 3.91 | 3.78 | 3.79 | -0.01 | 0.07 | 0.02 | 1.786 | 1.072 | 104.27 | 19.9 |
| 9.7 | 1.66 | 1.99 | 2.11 | -0.01 | -0.11 | 0.02 | 3.80 | 3.72 | 3.79 | 0.00 | 0.09 | 0.00 | 1.754 | 1.075 | 105.67 | 19.8 |
| 9.8 | 1.59 | 1.94 | 1.97 | -0.01 | -0.19 | 0.06 | 3.79 | 3.82 | 3.90 | -0.04 | 0.08 | -0.02 | 1.744 | 1.101 | 109.33 | 20.2 |
| 9.9 | 1.48 | 1.78 | 1.75 | 0.03 | -0.21 | 0.10 | 3.81 | 3.89 | 3.97 | -0.05 | -0.01 | 0.07 | 1.719 | 1.132 | 113.60 | 20.8 |
| 10.0 | 1.32 | 1.61 | 1.50 | 0.07 | -0.18 | 0.00 | 3.84 | 4.03 | 4.01 | -0.01 | -0.06 | 0.12 | 1.689 | 1.172 | 118.81 | 21.5 |
| 10.1 | 1.16 | 1.25 | 1.24 | 0.04 | -0.16 | -0.04 | 3.79 | 4.04 | 3.91 | 0.04 | -0.09 | 0.05 | 1.630 | 1.200 | 122.86 | 22.0 |
| 10.2 | 1.05 | 1.02 | 1.08 | 0.03 | -0.12 | -0.02 | 3.78 | 3.84 | 3.80 | 0.05 | -0.11 | 0.02 | 1.581 | 1.204 | 124.43 | 22.0 |
| 10.3 | 0.86 | 0.94 | 0.94 | -0.03 | -0.11 | -0.01 | 3.76 | 3.71 | 3.65 | 0.08 | -0.10 | 0.02 | 1.538 | 1.205 | 125.77 | 22.1 |
| 10.4 | 0.67 | 0.83 | 0.89 | -0.07 | -0.12 | 0.02 | 3.65 | 3.65 | 3.55 | 0.00 | -0.14 | 0.01 | 1.500 | 1.206 | 127.09 | 22.1 |
| 10.5 | 0.55 | 0.72 | 0.79 | -0.02 | -0.06 | 0.03 | 3.51 | 3.53 | 3.46 | -0.03 | -0.19 | 0.05 | 1.457 | 1.200 | 127.66 | 22.0 |
| 10.6 | 0.46 | 0.65 | 0.77 | -0.02 | -0.01 | 0.02 | 3.39 | 3.45 | 3.35 | -0.03 | -0.16 | 0.08 | 1.428 | 1.189 | 127.69 | 21.8 |
| 10.7 | 0.38 | 0.54 | 0.73 | 0.03 | 0.01 | -0.04 | 3.22 | 3.34 | 3.36 | -0.04 | -0.15 | 0.09 | 1.397 | 1.185 | 128.47 | 21.9 |
| 10.8 | 0.37 | 0.48 | 0.56 | 0.01 | 0.06 | -0.05 | 3.08 | 3.21 | 3.30 | 0.02 | -0.14 | 0.05 | 1.360 | 1.174 | 128.52 | 21.7 |
| 10.9 | 0.37 | 0.46 | 0.49 | -0.03 | 0.08 | -0.07 | 2.98 | 3.10 | 3.11 | -0.01 | -0.05 | 0.05 | 1.329 | 1.152 | 127.29 | 21.3 |
| 11.0 | 0.39 | 0.42 | 0.52 | 0.00 | 0.00 | -0.08 | 2.87 | 2.99 | 3.00 | -0.05 | -0.03 | 0.00 | 1.310 | 1.127 | 125.67 | 20.7 |
| 11.1 | 0.44 | 0.45 | 0.50 | 0.05 | -0.01 | -0.05 | 2.84 | 2.88 | 2.94 | -0.04 | -0.06 | 0.00 | 1.301 | 1.109 | 124.80 | 20.2 |
| 11.2 | 0.41 | 0.48 | 0.50 | 0.05 | -0.01 | -0.04 | 2.81 | 2.84 | 2.84 | 0.00 | -0.08 | 0.01 | 1.291 | 1.097 | 124.50 | 20.0 |
| 11.3 | 0.39 | 0.47 | 0.54 | 0.06 | 0.01 | -0.06 | 2.77 | 2.80 | 2.81 | 0.03 | -0.10 | 0.01 | 1.284 | 1.087 | 124.46 | 19.7 |
| 11.4 | 0.37 | 0.46 | 0.53 | 0.02 | 0.02 | -0.08 | 2.72 | 2.76 | 2.80 | 0.06 | -0.09 | -0.03 | 1.276 | 1.082 | 125.07 | 19.7 |
| 11.5 | 0.35 | 0.45 | 0.50 | -0.01 | 0.03 | -0.04 | 2.66 | 2.72 | 2.79 | 0.05 | -0.09 | -0.06 | 1.263 | 1.078 | 125.63 | 19.6 |
| 11.6 | 0.36 | 0.43 | 0.42 | -0.02 | 0.04 | 0.00 | 2.61 | 2.68 | 2.72 | 0.04 | -0.11 | -0.03 | 1.246 | 1.072 | 125.98 | 19.5 |
| 11.7 | 0.37 | 0.43 | 0.45 | -0.04 | 0.09 | -0.02 | 2.57 | 2.62 | 2.59 | 0.01 | -0.11 | -0.03 | 1.233 | 1.052 | 124.73 | 19.0 |
| 11.8 | 0.37 | 0.45 | 0.54 | -0.02 | 0.11 | 0.01 | 2.54 | 2.60 | 2.57 | -0.01 | -0.07 | -0.03 | 1.238 | 1.039 | 124.24 | 18.7 |
| 11.9 | 0.39 | 0.44 | 0.57 | -0.02 | 0.10 | -0.01 | 2.51 | 2.58 | 2.62 | 0.00 | -0.03 | 0.01 | 1.240 | 1.036 | 124.90 | 18.6 |
| 12.0 | 0.41 | 0.43 | 0.53 | -0.02 | 0.09 | -0.05 | 2.53 | 2.57 | 2.66 | -0.01 | -0.01 | -0.01 | 1.241 | 1.041 | 126.66 | 18.7 |
| 12.1 | 0.36 | 0.41 | 0.49 | -0.01 | 0.06 | -0.04 | 2.54 | 2.54 | 2.65 | -0.01 | 0.00 | -0.06 | 1.231 | 1.046 | 128.25 | 18.9 |
| 12.2 | 0.33 | 0.41 | 0.47 | -0.01 | 0.05 | 0.01 | 2.51 | 2.51 | 2.65 | -0.02 | -0.02 | -0.07 | 1.223 | 1.044 | 129.13 | 18.9 |
| 12.3 | 0.31 | 0.43 | 0.46 | 0.00 | 0.06 | 0.03 | 2.49 | 2.51 | 2.66 | -0.02 | -0.02 | -0.04 | 1.221 | 1.044 | 130.19 | 18.9 |
| 12.4 | 0.31 | 0.40 | 0.40 | 0.01 | 0.08 | 0.03 | 2.46 | 2.51 | 2.72 | -0.03 | -0.02 | -0.03 | 1.216 | 1.053 | 132.33 | 19.2 |
| 12.5 | 0.31 | 0.42 | 0.28 | 0.03 | 0.09 | 0.03 | 2.47 | 2.51 | 2.69 | -0.01 | 0.00 | 0.00 | 1.207 | 1.059 | 134.18 | 19.4 |
| 12.6 | 0.29 | 0.38 | 0.23 | 0.02 | 0.07 | 0.00 | 2.47 | 2.57 | 2.62 | -0.01 | 0.03 | -0.01 | 1.198 | 1.066 | 136.18 | 19.7 |
| 12.7 | 0.25 | 0.30 | 0.20 | 0.03 | 0.05 | 0.01 | 2.51 | 2.57 | 2.59 | 0.01 | 0.02 | -0.01 | 1.187 | 1.077 | 138.64 | 20.1 |
| 12.8 | 0.14 | 0.25 | 0.14 | 0.02 | 0.08 | 0.00 | 2.50 | 2.55 | 2.55 | 0.01 | 0.02 | -0.01 | 1.166 | 1.087 | 141.05 | 20.6 |
| 13.0 | 0.07 | 0.15 | 0.10 | 0.00 | 0.01 | 0.03 | 2.39 | 2.50 | 2.49 | 0.01 | 0.06 | -0.02 | 1.134 | 1.085 | 142.97 | 20.9 |
| 13.5 | -0.13 | -0.14 | -0.12 | -0.02 | 0.00 | 0.00 | 2.27 | 2.41 | 2.31 | 0.06 | 0.04 | 0.05 | 1.050 | 1.110 | 151.88 | 22.7 |
| 14.0 | -0.36 | -0.37 | -0.36 | 0.03 | -0.06 | 0.02 | 1.98 | 2.02 | 2.01 | -0.02 | 0.01 | 0.02 | 0.915 | 1.095 | 155.44 | 24.8 |
| 14.5 | -0.42 | -0.42 | -0.44 | 0.01 | 0.01 | 0.01 | 1.63 | 1.75 | 1.77 | 0.00 | 0.00 | 0.03 | 0.820 | 1.049 | 154.09 | 25.7 |
| 15.0 | -0.37 | -0.40 | -0.39 | -0.01 | -0.01 | -0.01 | 1.38 | 1.40 | 1.45 | 0.00 | -0.01 | 0.00 | 0.734 | 0.960 | 146.01 | 25.3 |
| 15.5 | -0.29 | -0.31 | -0.30 | -0.01 | 0.00 | 0.01 | 1.23 | 1.23 | 1.26 | -0.01 | -0.01 | 0.00 | 0.699 | 0.887 | 139.37 | 23.9 |
| 16.0 | -0.20 | -0.21 | -0.24 | 0.00 | 0.01 | 0.00 | 1.07 | 1.10 | 1.07 | 0.01 | -0.01 | 0.00 | 0.664 | 0.811 | 131.58 | 22.5 |
| 16.5 | -0.10 | -0.12 | -0.13 | 0.01 | 0.02 | -0.01 | 0.96 | 0.94 | 0.95 | 0.02 | 0.00 | 0.00 | 0.648 | 0.733 | 122.65 | 20.4 |
| 17.0 | -0.05 | -0.04 | -0.06 | -0.01 | 0.00 | 0.01 | 0.87 | 0.88 | 0.86 | 0.01 | 0.00 | 0.00 | 0.642 | 0.679 | 117.02 | 18.7 |
| 17.5 | 0.00 | -0.01 | 0.01 | 0.00 | -0.01 | 0.01 | 0.86 | 0.87 | 0.86 | 0.01 | 0.00 | 0.00 | 0.657 | 0.658 | 116.69 | 17.3 |
| 18.0 | 0.00 | 0.01 | 0.02 | -0.01 | 0.00 | 0.00 | 0.78 | 0.78 | 0.78 | -0.01 | -0.03 | 0.01 | 0.629 | 0.622 | 113.45 | 17.3 |
| 18.5 | 0.06 | 0.07 | 0.05 | -0.01 | 0.01 | 0.01 | 0.72 | 0.71 | 0.70 | 0.00 | 0.01 | 0.01 | 0.623 | 0.572 | 107.17 | 15.9 |
| 19.0 | 0.10 | 0.09 | 0.08 | 0.00 | -0.01 | -0.01 | 0.67 | 0.69 | 0.66 | 0.00 | -0.01 | 0.01 | 0.621 | 0.543 | 104.50 | 15.0 |
| 19.5 | 0.12 | 0.09 | 0.08 | 0.00 | 0.02 | 0.00 | 0.63 | 0.63 | 0.60 | 0.00 | 0.01 | -0.01 | 0.602 | 0.515 | 101.85 | 15.0 |
| 20.0 | 0.13 | 0.14 | 0.14 | 0.01 | 0.00 | 0.01 | 0.58 | 0.58 | 0.55 | 0.01 | 0.01 | -0.01 | 0.600 | 0.474 | 96.17 | 13.8 |
| 20.5 | 0.12 | 0.14 | 0.15 | -0.01 | 0.00 | 0.00 | 0.53 | 0.51 | 0.50 | -0.01 | 0.00 | 0.00 | 0.577 | 0.443 | 92.10 | 14.0 |
| 21.0 | 0.15 | 0.17 | 0.18 | 0.01 | 0.00 | -0.01 | 0.45 | 0.45 | 0.46 | -0.01 | 0.02 | 0.00 | 0.570 | 0.397 | 84.53 | 13.0 |
| 21.5 | 0.20 | 0.21 | 0.21 | -0.01 | -0.01 | 0.00 | 0.41 | 0.42 | 0.42 | 0.00 | 0.01 | -0.01 | 0.583 | 0.359 | 78.32 | 11.5 |
| 22.0 | 0.24 | 0.24 | 0.24 | 0.00 | -0.02 | -0.01 | 0.39 | 0.40 | 0.39 | -0.01 | 0.00 | 0.00 | 0.592 | 0.333 | 74.15 | 10.5 |
| 22.5 | 0.24 | 0.25 | 0.25 | 0.00 | -0.01 | 0.01 | 0.36 | 0.36 | 0.36 | 0.00 | -0.01 | 0.00 | 0.583 | 0.309 | 70.50 | 10.4 |
| 23.0 | 0.26 | 0.25 | 0.27 | 0.00 | 0.00 | 0.01 | 0.31 | 0.32 | 0.32 | 0.00 | 0.00 | 0.00 | 0.579 | 0.275 | 64.20 | 9.8 |
| 23.5 | 0.30 | 0.30 | 0.29 | 0.00 | 0.00 | 0.01 | 0.27 | 0.28 | 0.28 | 0.00 | 0.00 | 0.00 | 0.591 | 0.236 | 56.20 | 8.6 |
| 24.0 | 0.31 | 0.31 | 0.32 | -0.01 | 0.00 | 0.00 | 0.25 | 0.25 | 0.25 | 0.00 | 0.00 | 0.00 | 0.599 | 0.208 | 50.50 | 7.8 |
| 24.5 | 0.34 | 0.33 | 0.34 | 0.00 | -0.01 | 0.00 | 0.22 | 0.22 | 0.23 | 0.01 | 0.00 | 0.00 | 0.609 | 0.182 | 45.30 | 7.1 |

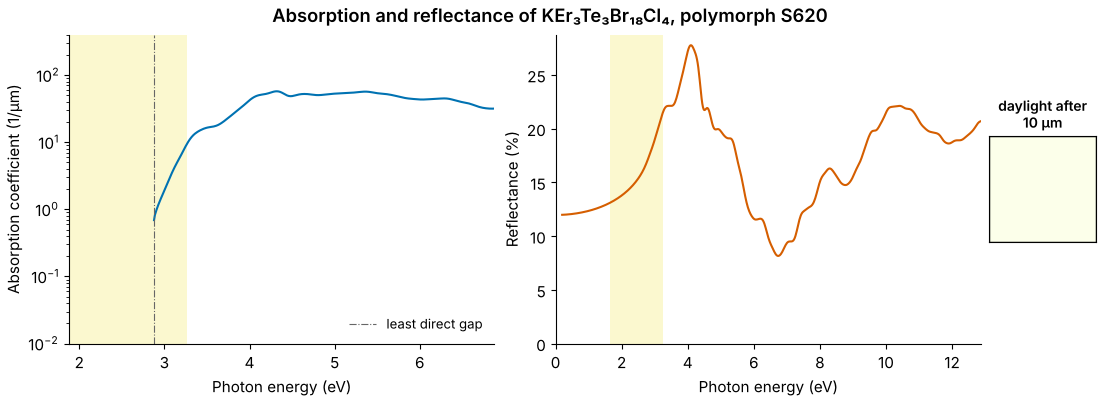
The absorption coefficient of the mean permittivity (left), and the reflectance face on as a mean over polarisations, smoothed by 0.05 eV (middle), moved up by 0.57 eV to HSE06's gap. Yellow marks the visible range. The square is the colour of daylight after 10 µm of the crystal, with no loss to reflection.

Daylight that has passed 10 µm of the crystal has the CIELAB coordinates L* 100, a* -6, b* 11, which is pale yellow-green. With no shift it has L* 86, a* 22, b* 143, which is yellow. Daylight and the eye are the CIE's standards, D65 and the observer of 1931.

These are the most prominent peaks of the mean ε₂ between bands below 13 eV, after smoothing by 0.1 eV. The shares are those of the transitions within 0.25 eV of each, by the shells on which they start and end.

| Energy (eV) | ε₂ | Largest shares |
| --- | --- | --- |
| 4.14 | 5.92 | Br p → Br p 40% and Br p → Te p 40% |
| 10.00 | 3.91 | Br p → Er d 16%, Br p → Br d 14% and Br p → Br p 13% |

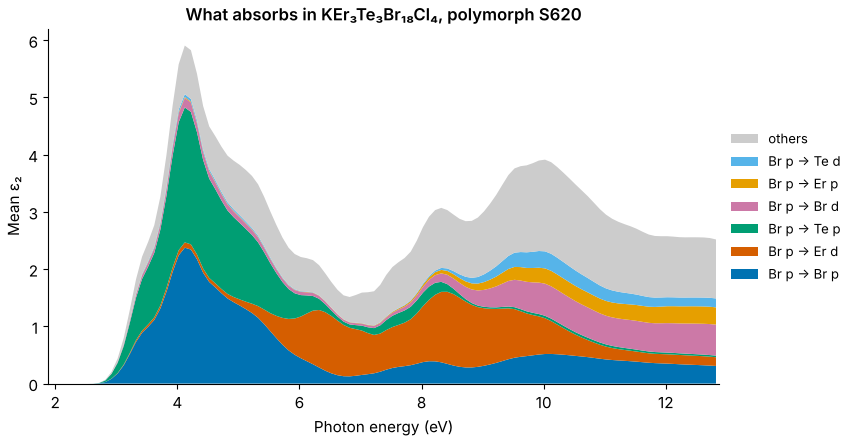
The mean ε₂, moved up by 0.57 eV to HSE06's gap, smoothed by 0.1 eV and split by the shells on which its transitions start and end. The shares are those at the coarser mesh's points, by the states' weights in the atoms' spheres.

#### Energy loss and films

A fast electron loses energy in proportion to −Im(1/ε), which peaks at a plasmon, where ε₁ passes through zero. A peak at which ε₁ stays far from zero comes from transitions between bands, and the main plasmon can lie above the range shown. Local fields, which are left out, move such peaks, and transitions above 30 eV count here only by their static part.

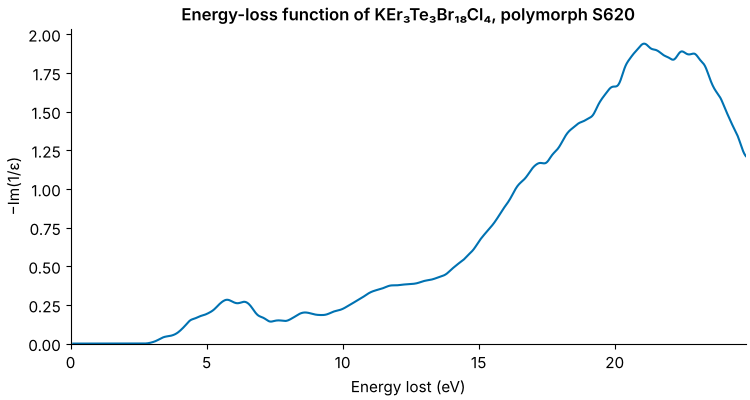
The loss function of the mean permittivity, as fast electrons would see it at small angles, moved up by 0.57 eV to HSE06's gap, smoothed by 0.1 eV.

| Peak (eV) | −Im(1/ε) | ε₁ there | ε₂ there |
| --- | --- | --- | --- |
| 21.08 | 1.94 | 0.18 | 0.44 |

A free-standing film of thickness d passes the share |(1 − r²) e^(iδ) / (1 − r² e^(2iδ))|² of the light, with r = (√ε − 1)/(√ε + 1) and δ = 2π √ε d/λ. The table gives it in %, for the mean permittivity.

| Wavelength (nm) | 50 nm | 200 nm | 1000 nm |
| --- | --- | --- | --- |
| 193 | 12.3 | 0.0 | 0.0 |
| 248 | 6.2 | 0.0 | 0.0 |
| 355 | 29.1 | 2.4 | 0.0 |
| 405 | 45.5 | 29.8 | 3.5 |
| 486 | 53.5 | 91.9 | 53.4 |
| 589 | 60.8 | 56.8 | 57.1 |
| 656 | 65.1 | 65.9 | 60.4 |
| 1064 | 82.0 | 79.9 | 97.4 |
| 1550 | 90.5 | 61.5 | 68.6 |
| 2500 | 96.1 | 68.4 | 67.0 |

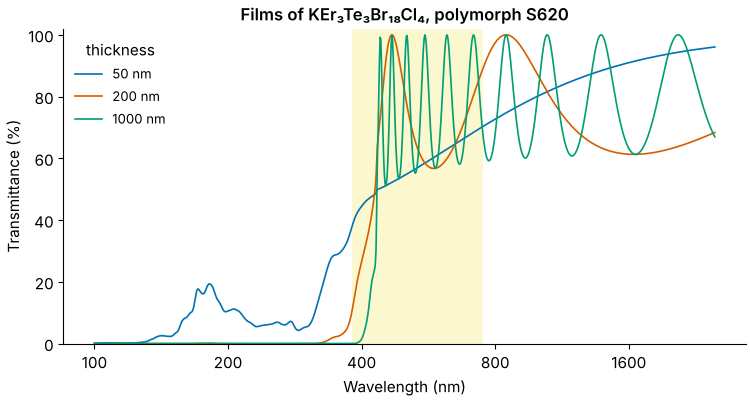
The transmittance of free-standing films of fine grains, with their interference fringes, moved up by 0.57 eV to HSE06's gap. Yellow marks the visible range.

#### Refractive index

Under the gap the principal indices are the roots of the tensor's eigenvalues, and the birefringence is the greatest less the least. The lattice's part, which lowers the index in the infrared, is left out.

| Wavelength (nm) | Least | Middle | Greatest | Mean | Birefringence |
| --- | --- | --- | --- | --- | --- |
| 486 | 2.253 | 2.258 | 2.401 | 2.304 | 0.149 |
| 589 | 2.160 | 2.164 | 2.269 | 2.198 | 0.110 |
| 656 | 2.129 | 2.134 | 2.229 | 2.164 | 0.100 |
| 1064 | 2.065 | 2.069 | 2.146 | 2.093 | 0.082 |
| 1550 | 2.047 | 2.051 | 2.124 | 2.074 | 0.078 |
| 2500 | 2.037 | 2.041 | 2.113 | 2.064 | 0.075 |
| 5000 | 2.033 | 2.037 | 2.107 | 2.059 | 0.074 |

The Abbe number is (n₅₈₉ − 1)/(n₄₈₆ − n₆₅₆) = 1.1978/0.13986 = 9. Infrared phonons and excitons, which are missing, would both lower it.

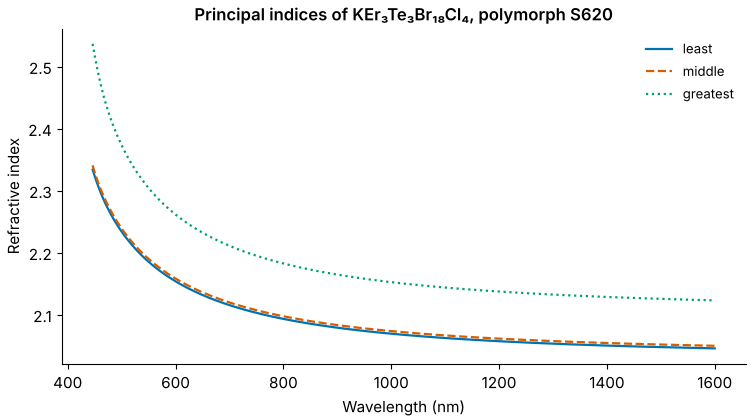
The three principal refractive indices where the crystal doesn't absorb by direct transitions, moved up by 0.57 eV to HSE06's gap. The lattice's part is left out.

Up to 2.16 eV the mean permittivity fits Sellmeier's form n² = 2.5161 + 1.7193 λ²/(λ² − 0.08940), with λ in µm, and misses by 3.4e-04 as a root mean square. From it come the group index, n − λ dn/dλ, and the dispersion of the group velocity, λ³/(2πc²) d²n/dλ². The lattice's part, which turns the dispersion negative in the infrared, is left out.

| Wavelength (nm) | Index | Group index | Dispersion (fs²/mm) |
| --- | --- | --- | --- |
| 589 | 2.198 | 2.564 | 1611 |
| 656 | 2.165 | 2.428 | 1199 |
| 1064 | 2.094 | 2.170 | 476 |
| 1550 | 2.074 | 2.107 | 287 |
| 2500 | 2.064 | 2.076 | 166 |

#### Excitons

The gap is indirect, so this is the exciton between the two band edges, and not the one that light makes directly. The band structure's run gave the edges' curvatures along x, y and z, as inverse masses in units of the free electron's: 0.625, 0.042, 0.010 for holes and 0.388, 0.052, 0.010 for electrons. Their means are 0.226 and 0.150, so the reduced mass is μ = 1/(0.226 + 0.150) = 2.662. With the electronic permittivity ε = 4.24, the hydrogen model binds an exciton by 13.606 eV × μ/ε² = 2019 meV, at a radius of 0.529 Å × ε/μ = 0.8 Å. That radius is under 8 Å, the least at which the model is trusted here, so the number only says that the exciton is tightly bound.

#### As a solar absorber

A film of thickness d with a mirror behind it absorbs the share 1 − exp(−2αd) of each energy in the standard spectrum AM1.5G (ASTM G173, 1000 W/m²), which gives its short-circuit current J. Its dark current is taken as the emission of a perfect absorber with its gap of 2.8433 eV, without spin–orbit coupling, at 300 K: J₀ = 2πq (kT)³ (x² + 2x + 2) exp(−x)/(h³c²) = 5.79e-42 mA/cm², with q the electron's charge and x the gap over kT. So a weak edge lowers the current, and isn't allowed to raise the open-circuit voltage, V = kT ln(J/J₀ + 1)/q. The efficiency is the greatest power on the diode's curve, J × V × the fill factor, over the sunlight's. All the sunlight above the gap would give 2.8 mA/cm² and 6.5%, which is Shockley and Queisser's limit. Defects, reflection and transport are left out.

| Thickness (nm) | J (mA/cm²) | Share of the light above the gap (%) | V (V) | Fill factor | Efficiency (%) |
| --- | --- | --- | --- | --- | --- |
| 50 | 1.13 | 40 | 2.458 | 0.942 | 2.6 |
| 100 | 1.54 | 55 | 2.466 | 0.942 | 3.6 |
| 200 | 1.91 | 69 | 2.471 | 0.942 | 4.5 |
| 500 | 2.32 | 83 | 2.476 | 0.942 | 5.4 |
| 1000 | 2.50 | 90 | 2.478 | 0.942 | 5.8 |
| 2000 | 2.56 | 92 | 2.479 | 0.942 | 6.0 |
| 5000 | 2.57 | 92 | 2.479 | 0.942 | 6.0 |

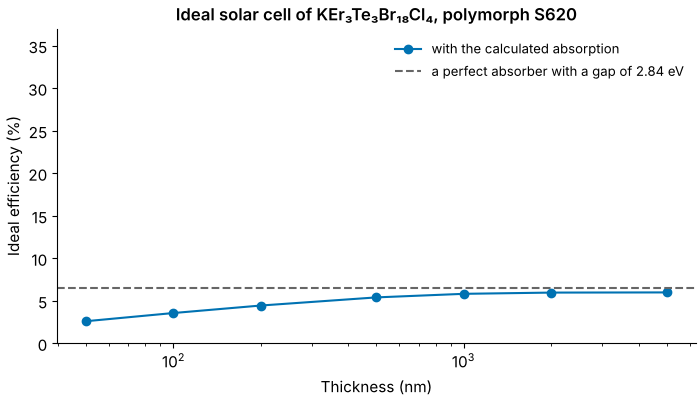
An ideal solar cell's efficiency against the film's thickness, with two passes of the light and a perfect absorber's dark current.

#### Error bars

Each value was found again from the coarser mesh's spectrum, and with the gap raised by its own error bar. Its error bar is the root of the sum of the two changes' squares. That covers the sampling of the Brillouin zone alone. The last column has each value with r²SCAN+rVV10's own gap, and so shows how much it hangs on the functional. Neither covers excitons, local fields or the lattice's motion.

|  | Finer mesh | Coarser mesh | Gap raised by its error bar | ± | With no shift |
| --- | --- | --- | --- | --- | --- |
| Mean electronic permittivity after the shift | 4.235 | 4.240 | 4.234 | 0.005 | 4.569 |
| Least principal permittivity | 4.127 | 4.137 | 4.126 | 0.010 | 4.440 |
| Greatest principal permittivity | 4.434 | 4.435 | 4.433 | 0.001 | 4.807 |
| Mean index at 589 nm | 2.1978 | 2.1994 | 2.1973 | 0.0017 | 2.3843 |
| Birefringence at 589 nm without local fields | 0.1097 | 0.1079 | 0.1096 | 0.0018 | 0.1733 |
| Abbe number | 8.6 | 8.5 | 8.6 | 0.0 | – |
| Energy at which absorption first reaches 1 per µm (eV) | 2.909 | 2.892 | 2.911 | 0.017 | 2.366 |
| Absorption 0.5 eV above the least direct gap (1/µm) | 13.98 | 14.60 | 13.99 | 0.62 | 11.52 |
| Absorption 1 eV above the least direct gap (1/µm) | 31.03 | 30.85 | 31.04 | 0.18 | 26.27 |
| Ideal solar efficiency of a 500 nm film (%) | 5.41 | 5.48 | 5.33 | 0.11 | 14.49 |
| Ideal solar efficiency of a 2 µm film (%) | 5.97 | 5.98 | 5.89 | 0.08 | 15.94 |
| Solar limit of a perfect absorber with the same gap (%) | 6.51 | 6.51 | 6.48 | 0.02 | 17.08 |
| Reflectance at 589 nm (%) | 14.03 | 14.05 | 14.02 | 0.03 | 16.72 |

The error bar of HSE06's gaps is the 0.0018 eV between its two meshes, and covers the mesh alone.

#### Limits

The shift rests on HSE06. Another hybrid can give another gap, which the error bars don't cover.

The exciton's radius is too small for the hydrogen model, so its binding is only a rough size.

Local fields differ between the axes, so they can change the birefringence by far more than its error bar here. A self-consistent response to a field includes them, and this spectrum doesn't.

Gaussians at a few k-points give the absorption just above the edge as separate bumps, and what they spill under the least direct gap is cut from ε₂ but kept in ε₁. So the onset and any thin film's efficiency are rough.



```

that is more than the sum rule allowed for, which gave no true bound
local fields are still left out, and the other values, tables and pictures keep the first bands
wall time: 3071 s on 16 CPU cores (AMD EPYC)
```

Further known sources of error: the limited number of empty bands.

## Carrier masses of KEr3Te3Br18Cl4 (S620)

The bands are VASP's, in r²SCAN, with a Hubbard U where the polymorph has one.

The values are those of state S620, which stands for the polymorph.

### The bands

The cell, in Å, is the one relaxed in r²SCAN+rVV10, with 58 atoms. Tensors below are in its Cartesian frame, directions in square brackets are the nearest short multiples of its vectors, within 8°, and k-points are fractions of its reciprocal vectors.

```
    6.8826    -0.0080     0.0181
    0.9123    15.3766    -0.0051
    2.6879     0.1195    19.1641
```

The density was found in r²SCAN without spin–orbit coupling, in VASP, with plane waves to 500 eV on a 4×2×2 mesh. rVV10, which serves the forces, is left out.

VASP printed these iterations, with the energy, its change and the residuals:

```
       N       E                     dE             d eps       ncg     rms          rms(c)
DAV:   1    -0.973723105058E+03   -0.97372E+03   -0.83335E+00 10590   0.988E+00    0.446E+00
DAV:   2    -0.973597895866E+03    0.12521E+00   -0.10694E+00 12015   0.377E+00    0.725E+00
DAV:   3    -0.973625736810E+03   -0.27841E-01   -0.10521E-01 12480   0.108E+00    0.826E+00
DAV:   4    -0.973580424794E+03    0.45312E-01   -0.86296E-02 12300   0.116E+00    0.557E+00
DAV:   5    -0.973592604318E+03   -0.12180E-01   -0.12947E-01 11490   0.682E-01    0.276E+00
DAV:   6    -0.973580852619E+03    0.11752E-01   -0.13242E-02 11520   0.407E-01    0.215E+00
DAV:   7    -0.973576446628E+03    0.44060E-02   -0.14611E-02 10035   0.224E-01    0.153E+00
DAV:   8    -0.973575691399E+03    0.75523E-03   -0.31014E-03 12390   0.141E-01    0.106E+00
DAV:   9    -0.973575437397E+03    0.25400E-03   -0.30899E-04  6525   0.715E-02    0.784E-01
DAV:  10    -0.973575125197E+03    0.31220E-03   -0.12935E-03  8595   0.908E-02    0.486E-01
DAV:  11    -0.973575131149E+03   -0.59521E-05   -0.14335E-04  4950   0.719E-02    0.372E-01
DAV:  12    -0.973575083496E+03    0.47653E-04   -0.10573E-04  4365   0.722E-02    0.162E-01
DAV:  13    -0.973575068781E+03    0.14715E-04   -0.11438E-04  4320   0.794E-02    0.949E-02
DAV:  14    -0.973575072442E+03   -0.36613E-05   -0.10831E-04  4320   0.755E-02
   1 F= -.97357507E+03 E0= -.97357507E+03  d E =-.510419E-22
```

Transport needs the bands' slopes within a few kT of each edge, which a uniform mesh smooths over where a valley is narrow. So the levels were found on a 6×4×2 mesh. No band bends sharply enough near an edge to need a finer spacing there. The mesh has 28 distinct k-points. 35 valence and 16 conduction bands come within 1.2 eV of the edges, and BoltzTraP2 fitted each by a Fourier series that reaches 114 Å in real space. The density, the levels and the fit took 5344 s on 60 CPUs (Intel Xeon).

These are the levels in eV that VASP returned at those k-points, beginning with the nearest to either edge. V1 is the highest valence level and C1 the lowest conduction level.

| k | V3 | V2 | V1 | C1 | C2 | C3 |
| --- | --- | --- | --- | --- | --- | --- |
| (0, 0, 0.5) | −0.4579 | −0.3555 | −0.3361 | 1.9977 | 2.0132 | 2.0422 |
| (0, 0, 0) | −0.4573 | −0.3572 | −0.3361 | 1.9982 | 2.0106 | 2.0483 |
| (0, 0.25, 0.5) | −0.4568 | −0.3595 | −0.3357 | 1.9994 | 2.0109 | 2.0434 |
| (0, 0.25, 0) | −0.4569 | −0.3609 | −0.3361 | 2.0011 | 2.0114 | 2.0439 |
| (0, 0.5, 0) | −0.4567 | −0.3647 | −0.3362 | 2.0018 | 2.0156 | 2.0385 |
| (0, 0.5, 0.5) | −0.4560 | −0.3637 | −0.3354 | 2.0018 | 2.0076 | 2.0452 |
| (0.167, 0, 0) | −0.5010 | −0.3701 | −0.2662 | 2.0245 | 2.0356 | 2.0631 |
| (0.167, 0, 0.5) | −0.5001 | −0.3693 | −0.2665 | 2.0249 | 2.0353 | 2.0597 |
| (0.167, 0.25, 0.5) | −0.4997 | −0.3719 | −0.2669 | 2.0271 | 2.0333 | 2.0562 |
| (0.167, 0.25, 0) | −0.5022 | −0.3705 | −0.2674 | 2.0267 | 2.0346 | 2.0594 |
| (0.167, −0.25, 0) | −0.5036 | −0.3695 | −0.2685 | 2.0256 | 2.0315 | 2.0504 |
| (0.167, −0.25, 0.5) | −0.5020 | −0.3680 | −0.2686 | 2.0194 | 2.0319 | 2.0540 |
| (0.167, 0.5, 0.5) | −0.5017 | −0.3707 | −0.2690 | 2.0212 | 2.0267 | 2.0547 |
| (0.167, 0.5, 0) | −0.5049 | −0.3699 | −0.2697 | 2.0237 | 2.0331 | 2.0488 |
| (0.5, 0.5, 0) | −0.5550 | −0.4651 | −0.4306 | 2.0138 | 2.0636 | 2.1437 |
| (0.5, 0.5, 0.5) | −0.5557 | −0.4668 | −0.4305 | 2.0139 | 2.0561 | 2.1466 |
| (0.5, 0.25, 0.5) | −0.5493 | −0.4638 | −0.4316 | 2.0157 | 2.0570 | 2.1322 |
| (0.5, 0.25, 0) | −0.5494 | −0.4632 | −0.4313 | 2.0166 | 2.0630 | 2.1290 |
| (0.5, 0, 0.5) | −0.5445 | −0.4605 | −0.4329 | 2.0173 | 2.0583 | 2.1136 |
| (0.5, 0, 0) | −0.5445 | −0.4613 | −0.4323 | 2.0206 | 2.0610 | 2.1110 |
| (0.333, 0.5, 0.5) | −0.5324 | −0.4375 | −0.3272 | 2.0264 | 2.0627 | 2.0976 |
| (0.333, −0.25, 0.5) | −0.5289 | −0.4320 | −0.3279 | 2.0268 | 2.0584 | 2.0839 |
| (0.333, 0.25, 0.5) | −0.5326 | −0.4389 | −0.3253 | 2.0271 | 2.0677 | 2.1153 |
| (0.333, 0, 0.5) | −0.5298 | −0.4333 | −0.3259 | 2.0278 | 2.0648 | 2.0994 |
| (0.333, −0.25, 0) | −0.5304 | −0.4328 | −0.3272 | 2.0287 | 2.0678 | 2.0795 |
| (0.333, 0.5, 0) | −0.5330 | −0.4377 | −0.3272 | 2.0300 | 2.0668 | 2.0959 |
| (0.333, 0, 0) | −0.5354 | −0.4324 | −0.3253 | 2.0327 | 2.0674 | 2.0977 |
| (0.333, 0.25, 0) | −0.5384 | −0.4371 | −0.3253 | 2.0338 | 2.0666 | 2.1138 |

BoltzTraP2 returned −0.2598 eV for the valence band's top and 1.9977 eV for the conduction band's bottom. Their difference is a gap of 2.257 eV, against 2.272 eV in the run that relaxed the cell, which had rVV10 and other settings. The gap is left as it is, with no hybrid's correction.

A series can swing between its points, so 40 further k-points beside the edges were calculated and kept out of the fit:

| k | V1 calculated | V1 fitted | C1 calculated | C1 fitted |
| --- | --- | --- | --- | --- |
| (−0.012, −0.011, 0.014) | −0.3319 | −0.3354 | 1.9983 | 1.9984 |
| (−0.009, 0.028, −0.079) | −0.3339 | −0.3356 | 1.9981 | 1.9984 |
| (0.032, −0.071, −0.048) | −0.3183 | −0.3314 | 1.9998 | 2.0001 |
| (0.059, 0.057, −0.205) | −0.2999 | −0.3209 | 2.0030 | 2.0036 |
| (−0.012, −0.011, −0.485) | −0.3318 | −0.3354 | 1.9979 | 1.9980 |
| (−0.009, 0.028, 0.421) | −0.3334 | −0.3355 | 1.9979 | 1.9980 |
| (0.032, −0.071, 0.452) | −0.3185 | −0.3314 | 1.9985 | 1.9992 |
| (0.059, 0.057, 0.296) | −0.3005 | −0.3209 | 2.0019 | 2.0038 |
| (−0.012, 0.239, 0.014) | −0.3325 | −0.3355 | 2.0012 | 2.0011 |
| (−0.009, 0.278, −0.079) | −0.3341 | −0.3356 | 2.0014 | 2.0012 |
| (0.032, 0.179, −0.048) | −0.3188 | −0.3314 | 2.0012 | 2.0016 |
| (0.059, 0.307, −0.205) | −0.3016 | −0.3212 | 2.0051 | 2.0058 |
| (−0.012, 0.239, −0.485) | −0.3323 | −0.3351 | 1.9991 | 1.9992 |
| (−0.009, 0.278, 0.421) | −0.3338 | −0.3352 | 2.0001 | 1.9999 |
| (0.032, 0.179, 0.452) | −0.3184 | −0.3311 | 2.0004 | 2.0010 |
| (0.059, 0.307, 0.296) | −0.3022 | −0.3211 | 2.0040 | 2.0059 |
| (−0.012, 0.489, 0.014) | −0.3330 | −0.3356 | 2.0020 | 2.0020 |
| (−0.009, −0.472, −0.079) | −0.3345 | −0.3356 | 2.0019 | 2.0019 |
| (0.032, 0.429, −0.048) | −0.3206 | −0.3317 | 2.0025 | 2.0031 |
| (0.059, −0.443, −0.205) | −0.3030 | −0.3216 | 2.0051 | 2.0057 |
| (0.155, −0.011, 0.014) | −0.2668 | −0.2706 | 2.0214 | 2.0222 |
| (0.158, 0.028, −0.079) | −0.2665 | −0.2693 | 2.0235 | 2.0232 |
| (0.199, −0.071, −0.048) | −0.2687 | −0.2605 | 2.0322 | 2.0296 |
| (0.226, 0.057, −0.205) | −0.2741 | −0.2618 | 2.0385 | 2.0336 |
| (0.155, −0.011, −0.485) | −0.2670 | −0.2709 | 2.0217 | 2.0226 |
| (0.158, 0.028, 0.421) | −0.2666 | −0.2696 | 2.0227 | 2.0238 |
| (0.199, −0.071, 0.452) | −0.2691 | −0.2610 | 2.0286 | 2.0276 |
| (0.226, 0.057, 0.296) | −0.2739 | −0.2619 | 2.0335 | 2.0321 |
| (0.155, 0.239, 0.014) | −0.2679 | −0.2716 | 2.0236 | 2.0244 |
| (0.158, 0.278, −0.079) | −0.2679 | −0.2708 | 2.0245 | 2.0250 |
| (0.199, 0.179, −0.048) | −0.2687 | −0.2605 | 2.0335 | 2.0317 |
| (0.226, 0.307, −0.205) | −0.2751 | −0.2633 | 2.0372 | 2.0338 |
| (0.155, 0.239, −0.485) | −0.2674 | −0.2711 | 2.0244 | 2.0252 |
| (0.158, 0.278, 0.421) | −0.2676 | −0.2703 | 2.0240 | 2.0250 |
| (0.199, 0.179, 0.452) | −0.2685 | −0.2603 | 2.0350 | 2.0312 |
| (0.226, 0.307, 0.296) | −0.2753 | −0.2633 | 2.0362 | 2.0321 |
| (0.155, −0.261, 0.014) | −0.2693 | −0.2728 | 2.0227 | 2.0235 |
| (0.158, −0.222, −0.079) | −0.2685 | −0.2713 | 2.0234 | 2.0238 |
| (0.199, −0.321, −0.048) | −0.2711 | −0.2633 | 2.0340 | 2.0290 |
| (0.226, −0.193, −0.205) | −0.2756 | −0.2639 | 2.0380 | 2.0303 |

Over all the bands, weighted by how near each level is to its edge, the root mean square miss is 8.1 meV. The series overshoots the calculated edges by 6 meV at most.

### Valleys and band edges

A valley is a minimum of a band's distance from the gap. Minima with a barrier of under 15 meV between them count as one valley, which is placed at a point of symmetry if it holds one, and its depth is that of its lowest point. These lie within 0.3 eV of their edge. Copies are those that symmetry makes, less any that are joined in that way, and more copies or bands hold more carriers at the same energy.

| Carriers | k | Depth (eV) | Copies | Bands |
| --- | --- | --- | --- | --- |
| holes | (−0.2, −0.042, 0) | 0.000 | 2 | 1 |
| holes | (0, 0, 0.5) | 0.096 | 1 | 1 |
| holes | (0, 0.5, 0.5) | 0.196 | 1 | 1 |
| holes | (0, 0.5, 0) | 0.212 | 1 | 1 |
| electrons | (0, 0, 0.5) | 0.000 | 1 | 1 |
| electrons | (0, 0.5, 0.5) | 0.010 | 1 | 1 |
| electrons | (0, 0.5, 0) | 0.041 | 1 | 1 |
| electrons | (0, 0.5, 0.5) | 0.105 | 1 | 1 |
| electrons | (0, 0, 0) | 0.274 | 1 | 1 |

The highest valence band is 0.17 eV wide among the calculated points, and the lowest conduction band 0.04 eV.

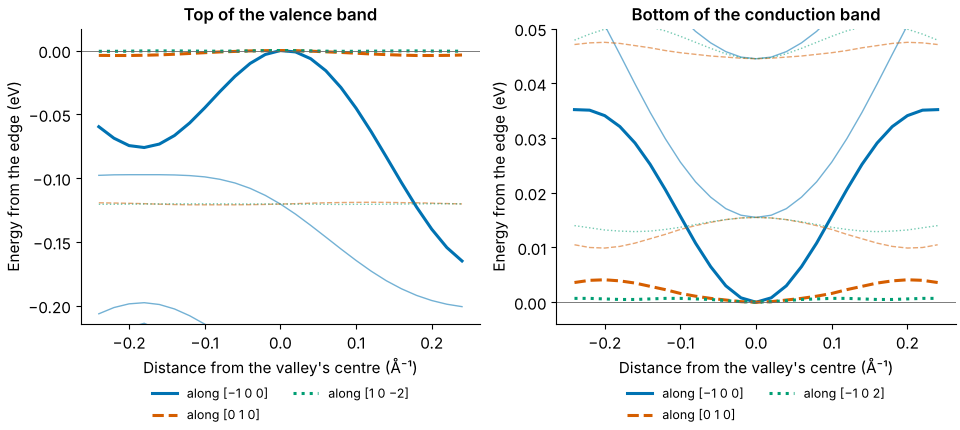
The interpolated bands of KEr3Te3Br18Cl4 (S620) near each edge, in r²SCAN, along the three principal axes of that side's conductivity. Thick lines are the band at the edge, and thin ones any of the next three that come into view. The two panels have their own scales.

The band at the holes' edge, in eV from that edge, through k = (−0.2, −0.042, 0):

| Distance (Å⁻¹) | Along [−1 0 0] | Along [0 1 0] | Along [1 0 −2] |
| --- | --- | --- | --- |
| −0.24 | −0.0597 | −0.0038 | −0.0006 |
| −0.22 | −0.0687 | −0.0039 | −0.0006 |
| −0.20 | −0.0745 | −0.0039 | −0.0005 |
| −0.18 | −0.0760 | −0.0037 | −0.0003 |
| −0.16 | −0.0733 | −0.0034 | −0.0003 |
| −0.14 | −0.0666 | −0.0029 | −0.0003 |
| −0.12 | −0.0568 | −0.0023 | −0.0004 |
| −0.10 | −0.0449 | −0.0017 | −0.0005 |
| −0.08 | −0.0322 | −0.0011 | −0.0005 |
| −0.06 | −0.0202 | −0.0007 | −0.0004 |
| −0.04 | −0.0101 | −0.0003 | −0.0003 |
| −0.02 | −0.0031 | −0.0001 | −0.0001 |
| 0.00 | 0.0000 | 0.0000 | 0.0000 |
| 0.02 | −0.0011 | −0.0001 | −0.0001 |
| 0.04 | −0.0064 | −0.0005 | −0.0003 |
| 0.06 | −0.0158 | −0.0010 | −0.0005 |
| 0.08 | −0.0290 | −0.0015 | −0.0006 |
| 0.10 | −0.0452 | −0.0021 | −0.0006 |
| 0.12 | −0.0636 | −0.0027 | −0.0005 |
| 0.14 | −0.0834 | −0.0032 | −0.0004 |
| 0.16 | −0.1035 | −0.0036 | −0.0003 |
| 0.18 | −0.1227 | −0.0039 | −0.0003 |
| 0.20 | −0.1400 | −0.0039 | −0.0004 |
| 0.22 | −0.1544 | −0.0038 | −0.0005 |
| 0.24 | −0.1649 | −0.0035 | −0.0005 |

Its rise is its mean move away from the gap at ±0.04 Å⁻¹, and a parabola has m/mₑ = 3.81 eV Å² × k² over that rise. These masses are the fitted series' at this one point, and the next section's average over all the warm carriers. A rise that is smaller than the fit's miss of 8.1 meV gives only a rough one.

| Along | Rise (meV) | Mass (mₑ) |
| --- | --- | --- |
| [−1 0 0] | 8.25 | 0.74 |
| [0 1 0] | 0.40 | 15 |
| [1 0 −2] | 0.30 | 20 |

The band at the electrons' edge, in eV from that edge, through k = (0, 0, 0.5):

| Distance (Å⁻¹) | Along [−1 0 0] | Along [0 1 0] | Along [−1 0 2] |
| --- | --- | --- | --- |
| −0.24 | 0.0352 | 0.0036 | 0.0007 |
| −0.22 | 0.0351 | 0.0040 | 0.0007 |
| −0.20 | 0.0341 | 0.0041 | 0.0006 |
| −0.18 | 0.0321 | 0.0039 | 0.0005 |
| −0.16 | 0.0291 | 0.0035 | 0.0005 |
| −0.14 | 0.0252 | 0.0029 | 0.0006 |
| −0.12 | 0.0206 | 0.0023 | 0.0007 |
| −0.10 | 0.0157 | 0.0016 | 0.0007 |
| −0.08 | 0.0108 | 0.0011 | 0.0006 |
| −0.06 | 0.0065 | 0.0007 | 0.0005 |
| −0.04 | 0.0030 | 0.0004 | 0.0003 |
| −0.02 | 0.0008 | 0.0001 | 0.0001 |
| 0.00 | 0.0000 | 0.0000 | 0.0000 |
| 0.02 | 0.0008 | 0.0001 | 0.0001 |
| 0.04 | 0.0030 | 0.0004 | 0.0003 |
| 0.06 | 0.0065 | 0.0007 | 0.0005 |
| 0.08 | 0.0108 | 0.0011 | 0.0006 |
| 0.10 | 0.0157 | 0.0016 | 0.0007 |
| 0.12 | 0.0206 | 0.0023 | 0.0007 |
| 0.14 | 0.0252 | 0.0029 | 0.0006 |
| 0.16 | 0.0291 | 0.0035 | 0.0005 |
| 0.18 | 0.0321 | 0.0039 | 0.0005 |
| 0.20 | 0.0341 | 0.0041 | 0.0006 |
| 0.22 | 0.0351 | 0.0040 | 0.0007 |
| 0.24 | 0.0352 | 0.0036 | 0.0007 |

Its rises and masses are found in the same way. A rise that is smaller than the fit's miss gives only a rough mass.

| Along | Rise (meV) | Mass (mₑ) |
| --- | --- | --- |
| [−1 0 0] | 3.00 | 2.0 |
| [0 1 0] | 0.40 | 15 |
| [−1 0 2] | 0.30 | 20 |

### Effective masses

The mass that counts for conduction averages over every valley and band that the carriers occupy. With one time τ between collisions, σ = ne²τ/m, so the calculated σ/τ and n give the tensor 1/m without any knowledge of τ.

For holes at 300 K, BoltzTraP2 returned these densities and conductivities, with σ/τ in 10¹⁶ S/(m s):

| Fermi level into the band (eV) | Holes per cm³ | xx | xy | xz | yy | yz | zz |
| --- | --- | --- | --- | --- | --- | --- | --- |
| −0.260 | 1.20×10¹⁶ | 0.0323 | 0.0000 | 0.0001 | 0.0001 | 0.0000 | 0.0000 |
| −0.240 | 2.59×10¹⁶ | 0.0700 | −0.0001 | 0.0002 | 0.0001 | 0.0000 | 0.0000 |
| −0.220 | 5.62×10¹⁶ | 0.1516 | −0.0002 | 0.0004 | 0.0003 | 0.0000 | 0.0000 |
| −0.200 | 1.22×10¹⁷ | 0.3287 | −0.0004 | 0.0009 | 0.0006 | 0.0000 | 0.0001 |
| −0.180 | 2.64×10¹⁷ | 0.7122 | −0.0009 | 0.0019 | 0.0012 | 0.0000 | 0.0001 |
| −0.160 | 5.72×10¹⁷ | 1.5424 | −0.0020 | 0.0040 | 0.0027 | 0.0000 | 0.0003 |
| −0.140 | 1.24×10¹⁸ | 3.3373 | −0.0043 | 0.0087 | 0.0058 | 0.0000 | 0.0006 |
| −0.120 | 2.68×10¹⁸ | 7.2057 | −0.0092 | 0.0189 | 0.0124 | −0.0001 | 0.0012 |
| −0.100 | 5.76×10¹⁸ | 15.4878 | −0.0197 | 0.0406 | 0.0265 | −0.0001 | 0.0026 |
| −0.080 | 1.23×10¹⁹ | 32.9710 | −0.0419 | 0.0864 | 0.0557 | −0.0003 | 0.0054 |
| −0.060 | 2.59×10¹⁹ | 68.8057 | −0.0871 | 0.1803 | 0.1132 | −0.0005 | 0.0110 |
| −0.040 | 5.28×10¹⁹ | 138.0410 | −0.1737 | 0.3618 | 0.2156 | −0.0011 | 0.0212 |

Between those rows, the 1.0×10¹⁷ holes per cm³ of a net doping of 10¹⁷ have this σ/τ, in the same unit:

```
    0.269691    -0.000344     0.000707
   -0.000344     0.000467    -0.000002
    0.000707    -0.000002     0.000045
```

Dividing by ne²/mₑ = 0.2818, also in that unit, gives 1/m in 1/mₑ:

```
    0.95705    -0.00122     0.00251
   -0.00122     0.00166    -0.00001
    0.00251    -0.00001     0.00016
```

Its principal masses are 1.0 along [1 0 0], over 30 along [0 1 0] and over 30 along [−1 0 2]. The conductivity mass of grains side by side is their harmonic mean, 3.13 mₑ. The Fermi level lies 0.205 eV from the edge, inside the gap, where one parabolic band of free electrons would hold 8.99×10¹⁵ per cm³. The density-of-states mass is therefore (1.00×10¹⁷/8.99×10¹⁵)^(2/3) = 4.98 mₑ.

With four different tenths of the k-points left out of the fit, though never the two at the edges, the conductivity mass is 3.151, 3.143, 3.169 and 3.198. Its largest change, 0.069 mₑ, is taken as the error from the sampling.

For electrons at 300 K, BoltzTraP2 returned these densities and conductivities, with σ/τ in 10¹⁶ S/(m s):

| Fermi level into the band (eV) | Electrons per cm³ | xx | xy | xz | yy | yz | zz |
| --- | --- | --- | --- | --- | --- | --- | --- |
| −0.287 | 1.10×10¹⁶ | 0.0032 | 0.0000 | 0.0000 | 0.0002 | 0.0000 | 0.0001 |
| −0.267 | 2.38×10¹⁶ | 0.0070 | 0.0000 | 0.0000 | 0.0004 | 0.0000 | 0.0002 |
| −0.247 | 5.16×10¹⁶ | 0.0151 | −0.0001 | 0.0001 | 0.0008 | 0.0000 | 0.0004 |
| −0.227 | 1.12×10¹⁷ | 0.0327 | −0.0002 | 0.0001 | 0.0018 | 0.0000 | 0.0008 |
| −0.207 | 2.42×10¹⁷ | 0.0709 | −0.0004 | 0.0003 | 0.0039 | 0.0000 | 0.0017 |
| −0.187 | 5.25×10¹⁷ | 0.1537 | −0.0009 | 0.0006 | 0.0085 | −0.0001 | 0.0036 |
| −0.167 | 1.14×10¹⁸ | 0.3329 | −0.0019 | 0.0012 | 0.0185 | −0.0001 | 0.0079 |
| −0.147 | 2.47×10¹⁸ | 0.7207 | −0.0042 | 0.0026 | 0.0400 | −0.0003 | 0.0170 |
| −0.127 | 5.34×10¹⁸ | 1.5577 | −0.0091 | 0.0056 | 0.0866 | −0.0006 | 0.0368 |
| −0.107 | 1.15×10¹⁹ | 3.3553 | −0.0199 | 0.0121 | 0.1870 | −0.0013 | 0.0792 |
| −0.087 | 2.48×10¹⁹ | 7.1750 | −0.0438 | 0.0258 | 0.4020 | −0.0028 | 0.1697 |
| −0.067 | 5.28×10¹⁹ | 15.1117 | −0.0982 | 0.0544 | 0.8562 | −0.0057 | 0.3585 |

Between those rows, the 1.0×10¹⁷ electrons per cm³ of a net doping of 10¹⁷ have this σ/τ, in the same unit:

```
    0.029259    -0.000169     0.000105
   -0.000169     0.001623    -0.000012
    0.000105    -0.000012     0.000690
```

Dividing by ne²/mₑ = 0.2818, also in that unit, gives 1/m in 1/mₑ:

```
    0.10383    -0.00060     0.00037
   -0.00060     0.00576    -0.00004
    0.00037    -0.00004     0.00245
```

Its principal masses are 9.6 along [1 0 0], over 30 along [0 1 0] and over 30 along [−1 0 2]. The conductivity mass of grains side by side is their harmonic mean, 26.8 mₑ. The Fermi level lies 0.230 eV from the edge, inside the gap, where one parabolic band of free electrons would hold 3.38×10¹⁵ per cm³. The density-of-states mass is therefore (1.00×10¹⁷/3.38×10¹⁵)^(2/3) = 9.56 mₑ.

With four different tenths of the k-points left out of the fit, though never the two at the edges, the conductivity mass is 27.10, 26.77, 26.86 and 27.51. Its largest change, 0.74 mₑ, is taken as the error from the sampling. BoltzTraP2's four fits and sums, for both carriers, took 13 s on 4 CPUs (AMD EPYC).

Hotter carriers reach further from the edge, where a band is no longer a parabola and other valleys begin:

| Carriers | T (K) | Lightest | Middle | Heaviest | Conductivity mass | Density-of-states mass |
| --- | --- | --- | --- | --- | --- | --- |
| holes | 300 | 1.04 | over 30 | over 30 | 3.13 | 4.98 |
| holes | 600 | 1.68 | over 30 | over 30 | 5.02 | 3.70 |
| holes | 900 | 2.47 | over 30 | over 30 | 7.38 | 3.23 |
| electrons | 300 | 9.63 | over 30 | over 30 | 26.8 | 9.56 |
| electrons | 600 | 16.9 | over 30 | over 30 | over 30 | 7.29 |
| electrons | 900 | 24.0 | over 30 | over 30 | over 30 | 5.95 |

### The undoped crystal

A band holds carriers as N = 2(m kT/2πħ²)^(3/2) levels at its edge would, with m the density-of-states mass above. Heat then excites nᵢ = √(N_c N_v) exp(−E_g/2kT) of each kind. The gap is 2.257 eV, as these bands have it, with no hybrid's correction, which may make nᵢ too high, and is kept at its value for atoms at rest.

| T (K) | N_c (per cm³) | N_v (per cm³) | E_g/2kT | nᵢ (per cm³) | Fermi level above the valence top (eV) |
| --- | --- | --- | --- | --- | --- |
| 300 | 7.42×10²⁰ | 2.79×10²⁰ | 43.66 | 49.7 | 1.116 |
| 600 | 1.40×10²¹ | 5.04×10²⁰ | 21.83 | 2.77×10¹¹ | 1.102 |
| 900 | 1.89×10²¹ | 7.56×10²⁰ | 14.55 | 5.71×10¹⁴ | 1.093 |

### Limits

A mass's error bar is its largest change when a tenth of the k-points is left out of the fit. That covers the sampling alone, and not the functional or the model. Spin–orbit coupling is left out of S620, though heavy elements make up much of a band edge in the run that relaxed the cell, so that side's mass is uncertain. The 4f electrons are held in the core, so their levels and moments, which may trap or scatter carriers, are left out. No Boltzmann mobility is given for holes. The holes' conductivity mass is over 3 electron masses, so they would go only about an atomic spacing between collisions, and band transport doesn't describe them. No Boltzmann mobility is given for electrons. The electrons' conductivity mass is over 3 electron masses, so they would go only about an atomic spacing between collisions, and band transport doesn't describe them. Whether the crystal can be doped is a question for its defects.

## Thermoelectric transport in KEr3Te3Br18Cl4 (S620)

The bands are VASP's, in r²SCAN, with a Hubbard U where the polymorph has one.

The values are those of state S620, which stands for the polymorph. The bands, and any rates of scattering, are those of the calculation of the carriers.

### From the bands alone

The Seebeck coefficient S is the mean entropy that a carrier takes with it, over its charge. It depends on how the time between collisions changes with energy, and not on its size, so with few carriers, all of one kind, the bands nearly settle it. Rigid bands are filled to each doping. Two simple models show how much it hangs on the scattering: one time for all carriers, and a rate in proportion to the density of states, as sound waves give. σ/τ is the conductivity for each second of that one time. A mean S is tr(σS)/tr σ, in which each direction counts by its conductivity, so off-diagonal terms can put it outside the three entries shown. The second model's rate can turn the sign of S, which is that model's doing and no prediction. Where heat excites about as many carriers as the doping gives, electrons and holes cancel in S, which then hangs on the gap and on the ratio of their times.

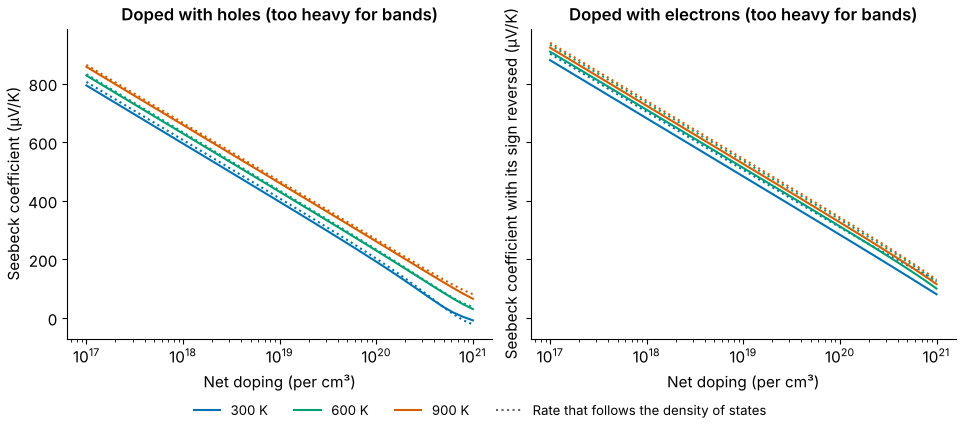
The Seebeck coefficient of KEr3Te3Br18Cl4 (S620) from its bands alone, for grains side by side. Solid lines give every carrier the same time between collisions, and dotted ones a rate of scattering in proportion to the density of states. Where the carriers are too heavy for bands, the values are only formal.

With holes, which are too heavy for band transport, so that these are formal values, BoltzTraP2's sums give the following, with S in μV/K:

| T (K) | Net doping per cm³ | Fermi level into the band (eV) | S xx | S yy | S zz | Mean S | Mean S in the second model | σ/τ (S/(m s)) |
| --- | --- | --- | --- | --- | --- | --- | --- | --- |
| 300 | 10¹⁷ | −0.205 | +794 | +745 | +758 | +794 | +806 | 9.01×10¹⁴ |
| 300 | 3×10¹⁷ | −0.177 | +699 | +651 | +664 | +699 | +711 | 2.70×10¹⁵ |
| 300 | 10¹⁸ | −0.146 | +595 | +547 | +560 | +595 | +607 | 9.00×10¹⁵ |
| 300 | 3×10¹⁸ | −0.117 | +501 | +452 | +466 | +501 | +513 | 2.70×10¹⁶ |
| 300 | 10¹⁹ | −0.085 | +396 | +348 | +362 | +396 | +408 | 8.96×10¹⁶ |
| 300 | 3×10¹⁹ | −0.056 | +300 | +254 | +269 | +300 | +312 | 2.66×10¹⁷ |
| 300 | 10²⁰ | −0.021 | +192 | +151 | +170 | +192 | +203 | 8.47×10¹⁷ |
| 300 | 3×10²⁰ | +0.022 | +86 | +85 | +107 | +86 | +92 | 2.14×10¹⁸ |
| 300 | 10²¹ | +0.108 | −8 | +55 | +54 | −8 | −22 | 2.95×10¹⁸ |
| 600 | 10¹⁷ | −0.441 | +828 | +851 | +967 | +828 | +832 | 5.61×10¹⁴ |
| 600 | 3×10¹⁷ | −0.384 | +733 | +758 | +878 | +733 | +738 | 1.68×10¹⁵ |
| 600 | 10¹⁸ | −0.322 | +629 | +655 | +778 | +629 | +634 | 5.61×10¹⁵ |
| 600 | 3×10¹⁸ | −0.265 | +535 | +561 | +685 | +535 | +539 | 1.68×10¹⁶ |
| 600 | 10¹⁹ | −0.202 | +431 | +458 | +582 | +431 | +435 | 5.58×10¹⁶ |
| 600 | 3×10¹⁹ | −0.144 | +335 | +365 | +492 | +335 | +340 | 1.65×10¹⁷ |
| 600 | 10²⁰ | −0.078 | +230 | +267 | +402 | +230 | +234 | 5.24×10¹⁷ |
| 600 | 3×10²⁰ | −0.009 | +131 | +191 | +345 | +131 | +134 | 1.35×10¹⁸ |
| 600 | 10²¹ | +0.098 | +30 | +136 | +338 | +30 | +37 | 2.51×10¹⁸ |
| 900 | 10¹⁷ | −0.693 | +857 | +964 | +1157 | +857 | +864 | 3.82×10¹⁴ |
| 900 | 3×10¹⁷ | −0.607 | +762 | +871 | +1063 | +763 | +769 | 1.15×10¹⁵ |
| 900 | 10¹⁸ | −0.514 | +659 | +769 | +961 | +659 | +666 | 3.82×10¹⁵ |
| 900 | 3×10¹⁸ | −0.429 | +564 | +674 | +867 | +564 | +571 | 1.14×10¹⁶ |
| 900 | 10¹⁹ | −0.335 | +460 | +571 | +763 | +460 | +467 | 3.80×10¹⁶ |
| 900 | 3×10¹⁹ | −0.249 | +365 | +478 | +669 | +366 | +372 | 1.13×10¹⁷ |
| 900 | 10²⁰ | −0.152 | +261 | +380 | +568 | +261 | +268 | 3.60×10¹⁷ |
| 900 | 3×10²⁰ | −0.056 | +165 | +300 | +478 | +165 | +173 | 9.58×10¹⁷ |
| 900 | 10²¹ | +0.077 | +64 | +240 | +371 | +65 | +81 | 2.11×10¹⁸ |

With four different tenths of the k-points left out of the fit, the mean S at 300 K and 10¹⁹ holes per cm³ is +396.4, +396.4, +396.4 and +396.7.

With electrons, which are too heavy for band transport, so that these are formal values, BoltzTraP2's sums give the following, with S in μV/K:

| T (K) | Net doping per cm³ | Fermi level into the band (eV) | S xx | S yy | S zz | Mean S | Mean S in the second model | σ/τ (S/(m s)) |
| --- | --- | --- | --- | --- | --- | --- | --- | --- |
| 300 | 10¹⁷ | −0.230 | −876 | −953 | −881 | −880 | −902 | 1.05×10¹⁴ |
| 300 | 3×10¹⁷ | −0.202 | −781 | −858 | −786 | −785 | −807 | 3.16×10¹⁴ |
| 300 | 10¹⁸ | −0.171 | −677 | −754 | −683 | −682 | −704 | 1.05×10¹⁵ |
| 300 | 3×10¹⁸ | −0.142 | −583 | −660 | −588 | −587 | −609 | 3.15×10¹⁵ |
| 300 | 10¹⁹ | −0.111 | −479 | −556 | −484 | −483 | −505 | 1.05×10¹⁶ |
| 300 | 3×10¹⁹ | −0.082 | −384 | −461 | −389 | −388 | −411 | 3.12×10¹⁶ |
| 300 | 10²⁰ | −0.050 | −279 | −358 | −284 | −284 | −309 | 1.01×10¹⁷ |
| 300 | 3×10²⁰ | −0.019 | −183 | −265 | −185 | −188 | −220 | 2.80×10¹⁷ |
| 300 | 10²¹ | +0.026 | −73 | −160 | −63 | −81 | −127 | 7.06×10¹⁷ |
| 600 | 10¹⁷ | −0.494 | −904 | −957 | −908 | −909 | −933 | 6.23×10¹³ |
| 600 | 3×10¹⁷ | −0.437 | −809 | −863 | −814 | −814 | −838 | 1.87×10¹⁴ |
| 600 | 10¹⁸ | −0.374 | −705 | −759 | −710 | −711 | −734 | 6.23×10¹⁴ |
| 600 | 3×10¹⁸ | −0.318 | −611 | −665 | −616 | −616 | −640 | 1.87×10¹⁵ |
| 600 | 10¹⁹ | −0.255 | −507 | −561 | −512 | −512 | −536 | 6.22×10¹⁵ |
| 600 | 3×10¹⁹ | −0.198 | −412 | −466 | −417 | −417 | −441 | 1.85×10¹⁶ |
| 600 | 10²⁰ | −0.134 | −307 | −361 | −312 | −313 | −336 | 6.07×10¹⁶ |
| 600 | 3×10²⁰ | −0.073 | −209 | −263 | −215 | −215 | −239 | 1.73×10¹⁷ |
| 600 | 10²¹ | +0.005 | −94 | −143 | −105 | −100 | −123 | 4.72×10¹⁷ |
| 900 | 10¹⁷ | −0.764 | −917 | −957 | −955 | −923 | −940 | 4.47×10¹³ |
| 900 | 3×10¹⁷ | −0.679 | −823 | −863 | −860 | −828 | −845 | 1.34×10¹⁴ |
| 900 | 10¹⁸ | −0.585 | −719 | −759 | −757 | −724 | −741 | 4.47×10¹⁴ |
| 900 | 3×10¹⁸ | −0.500 | −624 | −665 | −663 | −630 | −647 | 1.34×10¹⁵ |
| 900 | 10¹⁹ | −0.406 | −520 | −561 | −559 | −526 | −543 | 4.46×10¹⁵ |
| 900 | 3×10¹⁹ | −0.321 | −425 | −466 | −465 | −431 | −448 | 1.33×10¹⁶ |
| 900 | 10²⁰ | −0.226 | −321 | −361 | −362 | −326 | −343 | 4.37×10¹⁶ |
| 900 | 3×10²⁰ | −0.135 | −223 | −263 | −268 | −229 | −246 | 1.25×10¹⁷ |
| 900 | 10²¹ | −0.023 | −109 | −147 | −175 | −116 | −131 | 3.49×10¹⁷ |

With four different tenths of the k-points left out of the fit, the mean S at 300 K and 10¹⁹ electrons per cm³ is −482.6, −482.8, −482.8 and −484.1.

### Limits

The error bar on a Seebeck coefficient from the bands alone is its largest change when a tenth of the k-points is left out of the fit. That covers the sampling alone, and not the functional or the model. Spin–orbit coupling is left out of S620, though heavy elements make up much of a band edge in the run that relaxed the cell, so that side's mass is uncertain. The 4f electrons are held in the core, so their levels and moments, which may trap or scatter carriers, are left out. No power factor is given for holes. The holes' conductivity mass is over 3 electron masses, so they would go only about an atomic spacing between collisions, and band transport doesn't describe them. No power factor is given for electrons. The electrons' conductivity mass is over 3 electron masses, so they would go only about an atomic spacing between collisions, and band transport doesn't describe them. The holes are so heavy that they may hop, and the Seebeck coefficient of a band then doesn't apply. The electrons are so heavy that they may hop, and the Seebeck coefficient of a band then doesn't apply. The bands are taken as rigid, and as they are at 0 K. Whether the crystal can be doped so far, or survives these temperatures, isn't decided here.
